# Simulated properties of VBSO3, polymorph S13

The nominal charges in VBSO3 are V +5, B +3, S -2 and O -2. A structure search gave the polymorphs and their orderings their names. Our DFT code, like VASP, is a plane-wave DFT code. These logs supplement a report on the compound, whose other calculations supply the inputs that aren't derived here.

## Magnetism of VBSO3, polymorph S13

These runs are our DFT code's, and start from VASP's structure. Unless another functional is named they are based on r²SCAN, with a Hubbard U where the polymorph has one.

These runs look for the magnetic ground state. They fix a Hubbard U, try several fillings of the open shells, and go on to compare spin orders where there are any to compare.

Starting structure, polymorph S13, from a relaxation in r²SCAN+rVV10 that was later run again
atoms  volume (Å³ an atom)
48     12.061

The state that goes on, after relaxation of the cell and atoms in r²SCAN+D4, polymorph S13
state    atoms  volume (Å³ an atom)  space group  E (eV)        gap (eV)  moments (μB)
start 1  48     12.406               P1           -45522.84383  0.37      O |m| 0.00 to 0.18 V +0.92,+0.98,+1.21,+1.26,+0.91,+0.92,+1.22,+1.46

The primitive cell to which the supercells and wavevectors below refer, and its spins, polymorph S13
a =   6.0069   0.0042  -0.0125  (Å; length 6.007)
b =   2.3118   9.8775  -0.0050  (Å; length 10.144)
c =   0.5835   3.1475  10.0365  (Å; length 10.535)
element  fractional position   moment (μB)
V        0.9200 0.4876 0.1655  +0.92
V        0.2950 0.2977 0.0338  +0.97
V        0.2150 0.5709 0.7273  +1.21
V        0.8429 0.7608 0.8569  +1.26
V        0.4588 0.9640 0.6814  +0.91
V        0.7859 0.7997 0.5397  +0.92
V        0.7143 0.0705 0.2306  +1.22
V        0.3380 0.2678 0.3519  +1.46

Collinear spin orders in r²SCAN, polymorph S13: the lowest 14 of 35, each against parallel spins in its own supercell (rows of the matrix on the primitive cell)
supercell    spins             above parallel (meV a primitive cell)  gap (eV)
100/011/002  uudddduddduuuudu  -39.177                                0.39
100/010/001  uuuuuuud          -33.305                                0.36
100/010/001  udduuuud          -27.265                                0.35
100/020/001  uuuuuududdddddud  -22.669                                0.39
100/011/002  duduuuduududddud  -13.590                                0.36
101/011/002  dduuuudduudddduu  2.295                                  0.41
200/010/001  uuuuuuuddddddddu  2.524                                  0.43
100/010/001  uuuuuddd          3.241                                  0.33
100/010/001  uuuudddd          18.926                                 0.33
101/011/002  udududuududududd  31.647                                 0.41
100/010/001  uuuuduuu          41.214                                 0.34
101/011/002  ududdudududuudud  42.670                                 0.39
101/011/002  dduududduudduduu  44.575                                 0.40
100/010/001  udduuddu          45.268                                 0.30

The order that is called the lowest from here on, polymorph S13
uudddduddduuuudu in 100/011/002

Heisenberg fit, E = −Σ J s·s′ over pairs of unit spins within 7.0 Å, polymorph S13: 25 orders, rms energy 264.299 meV, rms miss of an order that is left out 19.334 meV
pair  distance (Å)  pairs a cell  J (meV)  error (meV)
V–V   2.93–2.99     2             13.745   1.522
V–V   3.14–3.31     8             -0.417   0.778
V–V   3.53–3.55     3             87.922   1.695
V–V   3.85–3.85     1             -14.647  2.125
V–V   4.44–4.61     4             1.636    1.351
V–V   4.67–4.79     6             1.571    1.183
V–V   5.02–5.16     4             0.417    1.086
V–V   5.25–5.25     1             1.123    2.732
V–V   5.52–5.68     5             -0.562   0.840
V–V   6.00–6.19     14            0.118    0.400
V–V   6.33–6.52     15            -0.453   0.461
V–V   6.61–6.69     3             -0.865   1.300
V–V   6.92–6.99     8             0.692    0.561

Our DFT code, HSE06, polymorph S13, the lowest order, run in supercell 100/011/002
Crystal: 96 atoms, lattice volume = 1190.946 Å³
Magnetization: 0.0000 μB (320.0000 up, 320.0000 down)
Absolute magnetization: 29.0777 μB (∫|ρ↑−ρ↓|, with the PAW one-centre terms)
E sigma→0 (E₀):  -90813.990810 eV

Our DFT code, HSE06, polymorph S13, a rival (uuuuuuud in 100/010/001), run in supercell 100/011/002
Crystal: 96 atoms, lattice volume = 1190.946 Å³
Magnetization: 16.0000 μB (328.0000 up, 312.0000 down)
Absolute magnetization: 28.8085 μB (∫|ρ↑−ρ↓|, with the PAW one-centre terms)
E sigma→0 (E₀):  -90813.972295 eV

That rival above the lowest order, polymorph S13. It is the closest among the orders that fit one supercell with the lowest, kept their moments before the hybrid and differ from it in the fitted pairs' alignments. The hybrid's difference is rounded to a hundredth of a meV
functional  meV a primitive cell
r²SCAN      5.873
HSE06       9.260

Classical Monte Carlo on the fitted couplings, without anisotropy, polymorph S13. The order parameter m is the root of the spins' share in their strongest wavevector, and the other columns are the largest cell's. χ is from the net moment's mean square with nothing subtracted, so in a cell with a net moment it grows with the cell
T (K)  m, 768 spins  m, 1024 spins  m, 3456 spins  C (k_B a spin)  χ (μB/T a spin)  net moment / saturation  wavevector
8.56   0.739         0.850          0.874          1.07            0.0132           0.010                    0.083 0.167 0.5
10.6   0.615         0.645          0.847          1.01            0.0159           0.012                    0.083 0.167 0.5
14.1   0.594         0.679          0.790          1.13            0.0179           0.015                    0.083 0.167 0.5
18.6   0.525         0.488          0.706          0.97            0.0158           0.016                    0.083 0.167 0.5
23.1   0.468         0.493          0.540          1.04            0.0253           0.023                    0.083 0.167 0.5
30.6   0.362         0.327          0.213          1.24            0.0233           0.026                    0.083 0.167 0.5
40.6   0.251         0.234          0.142          0.96            0.0223           0.029                    0.083 0.167 0.5
50.2   0.226         0.205          0.122          1.03            0.0126           0.024                    0 0.167 0.5

Peaks in that Monte Carlo, polymorph S13
spins  peak of m's variance (K)  maximum of smoothed C (K)  its height (k_B a spin)
768    26.61                     24.8                       1.26
1024   12.23                     23.1                       1.18
3456   25.75                     26.6                       1.19
peak of m's variance for 8 sets of couplings drawn from the fit's errors, each cooled through half as many temperatures, 768 spins (K): 40.2, 27.44, 41.44, 35.23, 20.33, 17.79, 22.12, 26.15
their standard deviation (K): 9.08
m at the lowest temperature (2 K), from the smallest cell to the largest: 0.955, 0.879, 0.972
the largest cell's strongest wavevector at the 20 temperatures below the peak: 0.083 0.167 0.5 at 20
its highest m there: 0.972

The lowest order after its own relaxation in r²SCAN+D4, polymorph S13. A supercell has its own k-mesh, so this energy doesn't compare with the primitive cell's
state         atoms  volume (Å³ an atom)  space group  E (eV)        gap (eV)  moments (μB)
lowest order  96     12.391               P1           -91045.78607  0.401     O |m| 0.00 to 0.18 V |m| 0.88 to 1.43



Our DFT code, the lowest of the runs with spin–orbit coupling, polymorph S13. Fully relativistic potentials give this energy a zero of its own
Magnetization: |M| = 0.0000 μB,  M = (-0.0000, -0.0000, -0.0000) μB
E sigma→0 (E₀):  -91017.864838 eV

Our DFT code, high-frequency dielectric response in HSE06, polymorph S13
The run left the spins that it started with, so it sets no share of exact exchange, and the final method is HSE06+D4.

On the structure relaxed in HSE06+D4, polymorph S13 (96 atoms, P1, 12.329 Å³ an atom). The gaps are between the points of a coarse k-mesh, and so are upper limits
method and order          E (eV)        gap (eV)  net moment (μB)  moments (μB)
HSE06+D4, lowest order    -90831.10428  1.746     0.0              O |m| 0.00 to 0.13 V |m| 0.76 to 1.48
HSE06+D4, parallel spins  -90831.0353   1.721     24.0             O |m| 0.00 to 0.13 V |m| 0.77 to 1.48

The lowest order's own cell after that relaxation, and its moments over 0.3 μB, polymorph S13
a =  -5.9882   0.0024   0.0172  (Å; length 5.988)
b =   1.7235   6.6896 -10.0496  (Å; length 12.195)
c =  -2.8643 -12.9748 -10.0545  (Å; length 16.663)
element  fractional position   moment (μB)
V        0.0775 0.6616 0.1750  +0.78
V        0.7059 0.6332 0.3346  +0.77
V        0.7893 0.4258 0.8516  -1.40
V        0.1582 0.4544 0.6917  -1.45
V        0.5453 0.6402 0.6779  -0.79
V        0.2171 0.6310 0.8319  -0.77
V        0.2884 0.4234 0.3502  +1.40
V        0.6599 0.4575 0.1916  -1.48
V        0.0775 0.1616 0.6750  -0.78
V        0.7059 0.1332 0.8346  -0.77
V        0.7893 0.9258 0.3516  +1.40
V        0.1582 0.9544 0.1917  +1.45
V        0.5453 0.1402 0.1779  +0.79
V        0.2171 0.1310 0.3319  +0.77
V        0.2884 0.9234 0.8501  -1.40
V        0.6599 0.9575 0.6916  +1.48

### Limits

An order is the lowest only among the collinear ones that were tried, and on the one state of the open shells that they started from. Any temperature is for classical spins with fitted couplings. For an open f shell that isn't half filled, those leave out the shell's large anisotropy, and the temperature is no prediction.

## Charges and bonding of VBSO3 in polymorph S13

It is one ordered structure, in space group P1.

Bader's analysis divides space at the surfaces across which the electron density has no gradient, so that each nucleus has a basin. The basins were found in the density of all electrons, rebuilt from the projector-augmented waves, with the weights of Yu and Trinkle in critic2. The smooth valence density was then added up in them, since a grid can't resolve the cusps at the nuclei.

The cell has 48 atoms, and these vectors in Å, which fix the axes x, y and z and all fractional coordinates: a₁ = (5.9989, -0.0213, -0.0222); a₂ = (2.3447, 9.8405, -0.0221); a₃ = (0.6182, 3.1555, 10.0257). The density is that of r²SCAN+rVV10 in VASP at 600 eV, on a 3×2×2 mesh of k-points, and is tabulated on a grid of 90×150×160 points. A Hubbard U − J of 1.9 eV on the d shell of V is added, as calculated in VASP for this composition, chosen within the range tried to match HSE06's moment, and the structure is kept as it was relaxed, without a U and with the relaxation's own spins. The spins are in the lowest collinear order that was found for a cell of 48 atoms, with opposed sublattices.

```
       N       E                     dE             d eps       ncg     rms          rms(c)
DAV:   1     0.745261833927E+04    0.74526E+04   -0.14851E+05  7384   0.191E+03
DAV:   2     0.115635084685E+04   -0.62963E+04   -0.59937E+04 10472   0.115E+03
DAV:   3    -0.347960086201E+03   -0.15043E+04   -0.13955E+04 13008   0.662E+02
DAV:   4    -0.646040697825E+03   -0.29808E+03   -0.28527E+03 13232   0.370E+02
DAV:   5    -0.685723291275E+03   -0.39683E+02   -0.38417E+02 12976   0.125E+02
DAV:   6    -0.692177281889E+03   -0.64540E+01   -0.61707E+01 12880   0.322E+01    0.700E+01
DAV:   7    -0.477024375010E+03    0.21515E+03   -0.11342E+02 12416   0.931E+01    0.339E+01
DAV:   8    -0.476062549860E+03    0.96183E+00   -0.72240E+01 12560   0.507E+01    0.344E+01
DAV:   9    -0.475136140724E+03    0.92641E+00   -0.15137E+01 12352   0.300E+01    0.259E+01
DAV:  10    -0.475926697895E+03   -0.79056E+00   -0.53352E+00 12712   0.181E+01    0.199E+01
DAV:  11    -0.477110243603E+03   -0.11835E+01   -0.37955E+00 12848   0.139E+01    0.139E+01
DAV:  12    -0.477823978597E+03   -0.71373E+00   -0.27742E+00 12816   0.129E+01    0.686E+00
DAV:  13    -0.478020596934E+03   -0.19662E+00   -0.55120E-01 12816   0.799E+00    0.337E+00
DAV:  14    -0.478187581459E+03   -0.16698E+00   -0.15598E-01 13096   0.358E+00    0.159E+00
DAV:  15    -0.478235957283E+03   -0.48376E-01   -0.75338E-02 12816   0.252E+00    0.843E-01
DAV:  16    -0.478242663885E+03   -0.67066E-02   -0.23865E-02 12992   0.111E+00    0.666E-01
DAV:  17    -0.478251071571E+03   -0.84077E-02   -0.84528E-03 12744   0.793E-01    0.534E-01
DAV:  18    -0.478258618182E+03   -0.75466E-02   -0.83667E-03 12792   0.680E-01    0.471E-01
DAV:  19    -0.478264002446E+03   -0.53843E-02   -0.49857E-03 12816   0.487E-01    0.444E-01
DAV:  20    -0.478273474376E+03   -0.94719E-02   -0.13939E-02 12568   0.846E-01    0.412E-01
DAV:  21    -0.478281211267E+03   -0.77369E-02   -0.14179E-02 12704   0.778E-01    0.384E-01
DAV:  22    -0.478290847130E+03   -0.96359E-02   -0.23036E-02 12632   0.105E+00    0.357E-01
DAV:  23    -0.478297071531E+03   -0.62244E-02   -0.14641E-02 12792   0.765E-01    0.337E-01
DAV:  24    -0.478303813053E+03   -0.67415E-02   -0.19979E-02 12728   0.985E-01    0.309E-01
DAV:  25    -0.478310970268E+03   -0.71572E-02   -0.51954E-02 12672   0.145E+00    0.294E-01
DAV:  26    -0.478310745590E+03    0.22468E-03   -0.85242E-03 12464   0.706E-01    0.256E-01
DAV:  27    -0.478316905457E+03   -0.61599E-02   -0.53302E-02 12544   0.155E+00    0.218E-01
DAV:  28    -0.478320181198E+03   -0.32757E-02   -0.35417E-02 12904   0.116E+00    0.209E-01
DAV:  29    -0.478321423127E+03   -0.12419E-02   -0.47017E-03 12672   0.467E-01    0.113E-01
DAV:  30    -0.478322978760E+03   -0.15556E-02   -0.22573E-02 12392   0.999E-01    0.129E-01
DAV:  31    -0.478323671582E+03   -0.69282E-03   -0.23576E-03 12744   0.226E-01    0.109E-01
DAV:  32    -0.478323628554E+03    0.43028E-04   -0.91340E-04  8520   0.269E-01    0.653E-02
DAV:  33    -0.478324300555E+03   -0.67200E-03   -0.78314E-03 11312   0.587E-01    0.820E-02
DAV:  34    -0.478324656101E+03   -0.35555E-03   -0.14768E-03 11696   0.184E-01    0.569E-02
DAV:  35    -0.478324780568E+03   -0.12447E-03   -0.74967E-04  7728   0.174E-01    0.625E-02
DAV:  36    -0.478324847179E+03   -0.66610E-04   -0.20654E-04  6864   0.146E-01    0.347E-02
DAV:  37    -0.478324995027E+03   -0.14785E-03   -0.17956E-03  9296   0.277E-01    0.287E-02
DAV:  38    -0.478325082294E+03   -0.87267E-04   -0.75651E-04  9672   0.141E-01    0.228E-02
DAV:  39    -0.478325117425E+03   -0.35130E-04   -0.14876E-04  8336   0.665E-02    0.168E-02
DAV:  40    -0.478325133385E+03   -0.15960E-04   -0.31818E-04  6344   0.115E-01    0.172E-02
DAV:  41    -0.478325152297E+03   -0.18912E-04   -0.19318E-04  7712   0.650E-02    0.151E-02
DAV:  42    -0.478325158531E+03   -0.62346E-05   -0.31475E-05  5512   0.530E-02
   1 F= -.47832516E+03 E0= -.47832516E+03  d E =-.307363E-38  mag=     8.0000
```

This is critic2's table, with the atoms in order of atomic number. Volumes are in bohr³, each of 0.14818 Å³. The last column has the valence electrons in each basin, and the columns cp, ncp and mult, which label the sites, aren't used. Nor are Pop and Lap, the sums of the whole density and its Laplacian, which the cusps spoil.

```
* Integrated atomic properties
# Integrable properties 1 to 4
# Id   cp   ncp   Name  Z   mult     Volume            Pop             Lap          electrons
  1    1    1      B    5   --   1.08341298E+01  2.58213057E+00  5.86640350E-02  5.94659541E-01
  2    2    2      B    5   --   1.07505303E+01  2.59153126E+00  2.41578813E-02  5.99735636E-01
  3    3    3      B    5   --   1.09867472E+01  2.58984292E+00  8.38670258E-02  5.98379923E-01
  4    4    4      B    5   --   1.06264305E+01  2.59169623E+00 -1.12677230E-02  6.00417376E-01
  5    5    5      B    5   --   1.11923451E+01  2.59712854E+00  6.51686656E-02  6.06732600E-01
  6    6    6      B    5   --   1.07827700E+01  2.61200070E+00  4.56138354E-02  5.98967648E-01
  7    7    7      B    5   --   1.10185252E+01  2.58977849E+00  1.00668882E-01  5.96025422E-01
  8    8    8      B    5   --   1.09262557E+01  2.61514406E+00  9.35602207E-02  6.16528840E-01
  9    9    9      O    8   --   8.84294469E+01  9.48877032E+00  1.59499937E-03  7.47123480E+00
  10   10   10     O    8   --   8.16380104E+01  9.53440517E+00  2.79371870E-01  7.50442600E+00
  11   11   11     O    8   --   8.90414414E+01  9.41164151E+00 -1.29977406E+00  7.44423371E+00
  12   12   12     O    8   --   8.78828131E+01  8.95687936E+00 -2.67472035E-01  6.97198651E+00
  13   13   13     O    8   --   7.69161617E+01  9.46915504E+00 -3.16477145E-01  7.47709126E+00
  14   14   14     O    8   --   1.12592169E+02  9.60806665E+00 -1.50026213E-01  7.62114311E+00
  15   15   15     O    8   --   8.21958976E+01  9.50883760E+00  9.51632214E-01  7.44081311E+00
  16   16   16     O    8   --   9.91733295E+01  9.50144398E+00  1.81463569E-01  7.41982789E+00
  17   17   17     O    8   --   8.10453854E+01  9.57184936E+00  1.15410255E-01  7.43743179E+00
  18   18   18     O    8   --   9.02812280E+01  9.04744141E+00  8.11868648E-01  7.00766329E+00
  19   19   19     O    8   --   9.79750851E+01  9.39967663E+00  5.77397634E-02  7.39531837E+00
  20   20   20     O    8   --   1.11111570E+02  9.62066586E+00 -1.21189210E-01  7.62223641E+00
  21   21   21     O    8   --   9.06814169E+01  9.45487231E+00  4.58281458E-02  7.46639115E+00
  22   22   22     O    8   --   8.18062186E+01  9.49608111E+00 -2.92879129E-01  7.50961493E+00
  23   23   23     O    8   --   8.59939690E+01  9.45365771E+00  2.42872748E-02  7.48069100E+00
  24   24   24     O    8   --   9.12017339E+01  9.05410316E+00  6.99429311E-02  6.97965912E+00
  25   25   25     O    8   --   8.16971684E+01  9.12953111E+00 -3.69427035E-02  7.12225878E+00
  26   26   26     O    8   --   1.15023925E+02  9.61061544E+00 -1.39518371E-02  7.60790077E+00
  27   27   27     O    8   --   8.63469059E+01  9.45445531E+00 -1.58494716E-01  7.44431526E+00
  28   28   28     O    8   --   9.81839383E+01  9.34130923E+00  4.58175639E-01  7.35019322E+00
  29   29   29     O    8   --   8.07316453E+01  9.41160315E+00  7.59013338E-01  7.43011712E+00
  30   30   30     O    8   --   9.06459062E+01  9.46457742E+00 -2.48019600E-01  7.45684384E+00
  31   31   31     O    8   --   1.00394852E+02  9.36451254E+00  2.71622947E-01  7.40133955E+00
  32   32   32     O    8   --   1.12423148E+02  9.60875349E+00 -1.45524096E-01  7.62310426E+00
  33   33   33     S    16  --   1.58977826E+02  1.58418640E+01 -1.35539451E-01  6.22129302E+00
  34   34   34     S    16  --   1.54065836E+02  1.61189602E+01 -1.37696928E-02  6.21984421E+00
  35   35   35     S    16  --   1.61094418E+02  1.58786548E+01  9.08612986E-02  6.29798276E+00
  36   36   36     S    16  --   1.58717646E+02  1.73952305E+01  1.82912825E-01  6.24953384E+00
  37   37   37     S    16  --   1.59236246E+02  1.59916235E+01  2.75191204E-01  6.18137862E+00
  38   38   38     S    16  --   1.53020506E+02  1.57703007E+01  1.95642495E-01  6.17649888E+00
  39   39   39     S    16  --   1.68251159E+02  1.60773845E+01 -1.16933673E-01  6.27629267E+00
  40   40   40     S    16  --   1.59164915E+02  1.60250041E+01 -1.31174426E-01  6.22144918E+00
  41   41   41     V    23  --   5.15148037E+01  2.04232182E+01 -3.08651413E-01  1.08842302E+01
  42   42   42     V    23  --   5.34082557E+01  1.99005718E+01  1.63142559E-01  1.09486255E+01
  43   43   43     V    23  --   5.35351536E+01  2.02303733E+01  6.18450702E-02  1.09900844E+01
  44   44   44     V    23  --   5.38787232E+01  2.38049168E+01 -1.40992613E-01  1.10079335E+01
  45   45   45     V    23  --   5.16915024E+01  2.11472934E+01 -1.98585059E+00  1.08458669E+01
  46   46   46     V    23  --   5.29384379E+01  2.01447296E+01  3.96168697E-01  1.09294500E+01
  47   47   47     V    23  --   5.42332485E+01  2.05401326E+01  2.40580638E-01  1.10043521E+01
  48   48   48     V    23  --   5.57029064E+01  2.02684155E+01 -2.11066606E-01  1.10479029E+01
------------------------------------------------------------------------------------------------
  Sum                            3.99996268E+03  5.42290831E+02  1.11410881E-13  3.20000001E+02
```

critic2 took 5.3 s, reading the grids included, with 16 threads (AMD EPYC).

The basins hold 320.000 of the cell's 320 valence electrons, and fill 592.73 of its 592.73 Å³. An atom's charge is the valence count that the calculation gives it, less the electrons N in its basin. Its radius is that of a sphere of the basin's volume.

The moments are sums of VASP's spin density in soft-edged spheres round the atoms, as large as can be without overlapping (radii O 0.60 Å, V 0.76 Å). They miss the spin between the spheres, so they can lie below VASP's projected moments.

| Site | Atoms | Fractional position | Valence | N | Charge (e) | Volume (Å³) | Radius (Å) | Moment in a sphere (μB) |
| --- | --- | --- | --- | --- | --- | --- | --- | --- |
| V1 | 1 | 0.920 0.488 0.166 | 13 | 10.884 | +2.116 | 7.63 | 1.22 | +0.90 |
| V2 | 1 | 0.294 0.297 0.035 | 13 | 10.949 | +2.051 | 7.91 | 1.24 | +0.94 |
| V3 | 1 | 0.214 0.570 0.727 | 13 | 10.990 | +2.010 | 7.93 | 1.24 | +1.20 |
| V4 | 1 | 0.844 0.761 0.857 | 13 | 11.008 | +1.992 | 7.98 | 1.24 | +1.21 |
| V5 | 1 | 0.459 0.965 0.681 | 13 | 10.846 | +2.154 | 7.66 | 1.22 | +0.79 |
| V6 | 1 | 0.786 0.798 0.540 | 13 | 10.930 | +2.070 | 7.84 | 1.23 | +0.90 |
| V7 | 1 | 0.713 0.070 0.231 | 13 | 11.004 | +1.996 | 8.04 | 1.24 | +1.22 |
| V8 | 1 | 0.338 0.268 0.352 | 13 | 11.048 | +1.952 | 8.25 | 1.25 | -1.30 |
| B1 | 1 | 0.339 0.725 0.904 | 3 | 0.595 | +2.405 | 1.61 | 0.73 | 0.00 |
| B2 | 1 | 0.714 0.522 0.770 | 3 | 0.600 | +2.400 | 1.59 | 0.72 | 0.00 |
| B3 | 1 | 0.790 0.323 0.002 | 3 | 0.598 | +2.402 | 1.63 | 0.73 | 0.00 |
| B4 | 1 | 0.423 0.522 0.135 | 3 | 0.600 | +2.400 | 1.57 | 0.72 | 0.00 |
| B5 | 1 | 0.846 0.235 0.402 | 3 | 0.607 | +2.393 | 1.66 | 0.73 | 0.00 |
| B6 | 1 | 0.212 0.027 0.269 | 3 | 0.599 | +2.401 | 1.60 | 0.73 | 0.00 |
| B7 | 1 | 0.282 0.825 0.500 | 3 | 0.596 | +2.404 | 1.63 | 0.73 | 0.00 |
| B8 | 1 | 0.099 0.108 0.592 | 3 | 0.617 | +2.383 | 1.62 | 0.73 | 0.00 |
| S1 | 1 | 0.994 0.634 0.302 | 6 | 6.221 | -0.221 | 23.56 | 1.78 | -0.01 |
| S2 | 1 | 0.335 0.452 0.454 | 6 | 6.220 | -0.220 | 22.83 | 1.76 | +0.04 |
| S3 | 1 | 0.150 0.404 0.615 | 6 | 6.298 | -0.298 | 23.87 | 1.79 | -0.02 |
| S4 | 1 | 0.291 0.113 0.938 | 6 | 6.250 | -0.250 | 23.52 | 1.78 | -0.01 |
| S5 | 1 | 0.531 0.130 0.800 | 6 | 6.181 | -0.181 | 23.60 | 1.78 | +0.01 |
| S6 | 1 | 0.848 0.951 0.954 | 6 | 6.176 | -0.176 | 22.68 | 1.76 | 0.00 |
| S7 | 1 | 0.660 0.905 0.114 | 6 | 6.276 | -0.276 | 24.93 | 1.81 | -0.01 |
| S8 | 1 | 0.773 0.607 0.448 | 6 | 6.221 | -0.221 | 23.59 | 1.78 | -0.03 |
| O1 | 1 | 0.635 0.244 0.062 | 6 | 7.471 | -1.471 | 13.10 | 1.46 | 0.00 |
| O2 | 1 | 0.854 0.620 0.739 | 6 | 7.504 | -1.504 | 12.10 | 1.42 | 0.00 |
| O3 | 1 | 0.494 0.806 0.853 | 6 | 7.444 | -1.444 | 13.19 | 1.47 | +0.01 |
| O4 | 1 | 0.265 0.428 0.890 | 6 | 6.972 | -0.972 | 13.02 | 1.46 | -0.15 |
| O5 | 1 | 0.281 0.422 0.168 | 6 | 7.477 | -1.477 | 11.40 | 1.40 | +0.01 |
| O6 | 1 | 0.357 0.643 0.033 | 6 | 7.621 | -1.621 | 16.68 | 1.59 | 0.00 |
| O7 | 1 | 0.167 0.722 0.824 | 6 | 7.441 | -1.441 | 12.18 | 1.43 | 0.00 |
| O8 | 1 | 0.613 0.494 0.206 | 6 | 7.420 | -1.420 | 14.70 | 1.52 | +0.01 |
| O9 | 1 | 0.965 0.334 0.075 | 6 | 7.437 | -1.437 | 12.01 | 1.42 | 0.00 |
| O10 | 1 | 0.877 0.625 0.020 | 6 | 7.008 | -1.008 | 13.38 | 1.47 | -0.14 |
| O11 | 1 | 0.521 0.552 0.696 | 6 | 7.395 | -1.395 | 14.52 | 1.51 | -0.01 |
| O12 | 1 | 0.768 0.397 0.870 | 6 | 7.622 | -1.622 | 16.47 | 1.58 | -0.01 |
| O13 | 1 | 0.129 0.743 0.556 | 6 | 7.466 | -1.466 | 13.44 | 1.47 | 0.00 |
| O14 | 1 | 0.353 0.126 0.235 | 6 | 7.510 | -1.510 | 12.12 | 1.43 | -0.01 |
| O15 | 1 | 0.993 0.315 0.336 | 6 | 7.481 | -1.481 | 12.74 | 1.45 | -0.01 |
| O16 | 1 | 0.758 0.927 0.394 | 6 | 6.980 | -0.980 | 13.51 | 1.48 | -0.14 |
| O17 | 1 | 0.766 0.899 0.679 | 6 | 7.122 | -1.122 | 12.11 | 1.42 | -0.06 |
| O18 | 1 | 0.886 0.161 0.535 | 6 | 7.608 | -1.608 | 17.04 | 1.60 | 0.00 |
| O19 | 1 | 0.664 0.214 0.342 | 6 | 7.444 | -1.444 | 12.80 | 1.45 | +0.02 |
| O20 | 1 | 0.146 0.014 0.716 | 6 | 7.350 | -1.350 | 14.55 | 1.51 | -0.03 |
| O21 | 1 | 0.455 0.830 0.578 | 6 | 7.430 | -1.430 | 11.96 | 1.42 | +0.01 |
| O22 | 1 | 0.300 0.125 0.521 | 6 | 7.457 | -1.457 | 13.43 | 1.47 | +0.01 |
| O23 | 1 | 0.018 0.057 0.198 | 6 | 7.401 | -1.401 | 14.88 | 1.53 | -0.01 |
| O24 | 1 | 0.270 0.903 0.369 | 6 | 7.623 | -1.623 | 16.66 | 1.58 | 0.00 |

For an error bar the charges were found again in r²SCAN+U with lighter settings: 500 eV, a 2×1×1 mesh, a grid of 72×120×128 points and no rVV10.

```
* Integrated atomic properties
# Integrable properties 1 to 4
# Id   cp   ncp   Name  Z   mult     Volume            Pop             Lap          electrons
  1    1    1      B    5   --   1.11571328E+01  2.59865912E+00  5.18474799E-02  6.10615477E-01
  2    2    2      B    5   --   1.10679172E+01  2.59370081E+00  4.57770635E-02  6.16150308E-01
  3    3    3      B    5   --   1.13132190E+01  2.62492204E+00  1.11306886E-01  6.14286260E-01
  4    4    4      B    5   --   1.09348565E+01  2.59953845E+00 -7.07898534E-02  6.16654833E-01
  5    5    5      B    5   --   1.15158197E+01  2.61443223E+00  2.50812874E-02  6.22955855E-01
  6    6    6      B    5   --   1.11025940E+01  2.59658330E+00  3.29873559E-02  6.15367010E-01
  7    7    7      B    5   --   1.13350109E+01  2.62727360E+00 -3.70377292E-02  6.11704770E-01
  8    8    8      B    5   --   1.12604355E+01  2.64088874E+00  2.25584506E-02  6.33840112E-01
  9    9    9      O    8   --   8.83746108E+01  9.50083275E+00 -6.97869837E-01  7.46674373E+00
  10   10   10     O    8   --   8.15314512E+01  9.40833951E+00 -6.45422671E-01  7.50010397E+00
  11   11   11     O    8   --   8.89660356E+01  9.38747303E+00  5.42299121E-02  7.43896499E+00
  12   12   12     O    8   --   8.78090921E+01  8.97193561E+00 -3.74425549E-01  6.96484788E+00
  13   13   13     O    8   --   7.68241269E+01  9.41693579E+00 -9.42452016E-01  7.47303913E+00
  14   14   14     O    8   --   1.12365025E+02  9.58585242E+00 -2.87353776E-02  7.61076002E+00
  15   15   15     O    8   --   8.20467063E+01  9.38815367E+00 -1.69957764E-01  7.43396788E+00
  16   16   16     O    8   --   9.90134426E+01  9.37139615E+00 -3.17915388E-01  7.41192410E+00
  17   17   17     O    8   --   8.09173409E+01  9.36887936E+00 -3.00218928E-01  7.43143071E+00
  18   18   18     O    8   --   9.01844047E+01  8.99225086E+00 -3.34603970E-01  7.00076771E+00
  19   19   19     O    8   --   9.78249758E+01  9.33117512E+00 -5.29606997E-01  7.38694616E+00
  20   20   20     O    8   --   1.11055166E+02  9.56573757E+00 -4.01947665E-02  7.61278993E+00
  21   21   21     O    8   --   9.05809858E+01  9.45707938E+00 -3.24780939E-02  7.46168567E+00
  22   22   22     O    8   --   8.17014605E+01  9.49781827E+00 -6.11915323E-01  7.50548639E+00
  23   23   23     O    8   --   8.58816676E+01  9.45271676E+00 -1.88018217E-01  7.47459636E+00
  24   24   24     O    8   --   9.11389589E+01  8.90127344E+00 -2.33741788E-02  6.97365775E+00
  25   25   25     O    8   --   8.16208209E+01  9.31107817E+00 -4.82827083E-01  7.11808218E+00
  26   26   26     O    8   --   1.14823411E+02  9.56159097E+00 -1.75983188E-01  7.59705516E+00
  27   27   27     O    8   --   8.61726180E+01  9.40354322E+00  1.14866029E-01  7.43778961E+00
  28   28   28     O    8   --   9.80962222E+01  9.24882296E+00 -7.61499759E-01  7.34164979E+00
  29   29   29     O    8   --   8.05817053E+01  9.39321283E+00  3.82238707E+00  7.42380947E+00
  30   30   30     O    8   --   9.06389576E+01  9.40597695E+00 -4.58059812E-01  7.45154247E+00
  31   31   31     O    8   --   1.00148444E+02  9.38319392E+00 -6.45768177E-02  7.39206020E+00
  32   32   32     O    8   --   1.12251500E+02  9.53665068E+00  2.56886847E-01  7.61334621E+00
  33   33   33     S    16  --   1.59067855E+02  1.58856962E+01  4.50393995E-02  6.22297265E+00
  34   34   34     S    16  --   1.53963611E+02  1.68064712E+01  3.74843984E-01  6.21834264E+00
  35   35   35     S    16  --   1.60872488E+02  1.58745462E+01  5.06973696E-01  6.29547179E+00
  36   36   36     S    16  --   1.58548684E+02  1.61216310E+01  1.12416722E-01  6.24919813E+00
  37   37   37     S    16  --   1.59180617E+02  1.57534057E+01  1.67329298E+00  6.18106370E+00
  38   38   38     S    16  --   1.52903398E+02  1.92706034E+01  9.22498309E-01  6.17536011E+00
  39   39   39     S    16  --   1.68256952E+02  1.55094413E+01 -2.46131062E-01  6.27462438E+00
  40   40   40     S    16  --   1.59050235E+02  1.58823752E+01  6.54223580E-01  6.21978913E+00
  41   41   41     V    23  --   5.16704517E+01  2.02205832E+01  5.62624265E-01  1.08916842E+01
  42   42   42     V    23  --   5.35586604E+01  2.00958242E+01  4.58464579E-01  1.09553693E+01
  43   43   43     V    23  --   5.36431272E+01  1.98019099E+01  1.04508687E-01  1.09944979E+01
  44   44   44     V    23  --   5.39819667E+01  2.03498375E+01  5.80574096E-01  1.10118251E+01
  45   45   45     V    23  --   5.18309348E+01  2.42027945E+01 -2.90304569E+00  1.08536049E+01
  46   46   46     V    23  --   5.30908490E+01  2.01501312E+01 -4.40087272E-01  1.09365439E+01
  47   47   47     V    23  --   5.43248839E+01  1.96820007E+01 -1.15205220E-01  1.10048666E+01
  48   48   48     V    23  --   5.57818533E+01  2.10070354E+01  4.59043879E-01  1.10501583E+01
------------------------------------------------------------------------------------------------
  Sum                            3.99996268E+03  5.42352204E+02 -2.57988075E-12  3.19999995E+02
```

critic2 took 3.0 s, reading the grids included, with 16 threads (AMD EPYC).

Then they were found with those settings in the hybrid HSE06, with no U.

```
       N       E                     dE             d eps       ncg     rms          rms(c)
DAV:   1    -0.471129940335E+03   -0.47113E+03   -0.53897E+00  2440   0.195E+01    0.230E+00
DAV:   2    -0.471183471009E+03   -0.53531E-01   -0.48989E-01  2952   0.575E+00    0.182E+00
DAV:   3    -0.471175275179E+03    0.81958E-02   -0.93246E-02  2936   0.231E+00    0.143E+00
DAV:   4    -0.471173075944E+03    0.21992E-02   -0.26068E-02  2792   0.107E+00    0.104E+00
DAV:   5    -0.471171565233E+03    0.15107E-02   -0.46140E-03  1616   0.547E-01    0.778E-01
DAV:   6    -0.471170901908E+03    0.66332E-03   -0.40455E-03  1536   0.499E-01    0.585E-01
DAV:   7    -0.471170536398E+03    0.36551E-03   -0.19811E-03  1232   0.419E-01    0.439E-01
DAV:   8    -0.471170405588E+03    0.13081E-03   -0.14317E-03  1176   0.374E-01    0.332E-01
DAV:   9    -0.471170405691E+03   -0.10298E-06   -0.11173E-03  1136   0.353E-01    0.255E-01
DAV:  10    -0.471170460788E+03   -0.55097E-04   -0.98395E-04  1136   0.322E-01    0.199E-01
DAV:  11    -0.471170534503E+03   -0.73716E-04   -0.78551E-04  1064   0.311E-01    0.158E-01
DAV:  12    -0.471170602209E+03   -0.67706E-04   -0.60707E-04  1008   0.293E-01    0.128E-01
DAV:  13    -0.471170673768E+03   -0.71558E-04   -0.63070E-04  1032   0.275E-01    0.107E-01
DAV:  14    -0.471170733130E+03   -0.59362E-04   -0.47765E-04  1008   0.260E-01
   1 F= -.47117073E+03 E0= -.47117073E+03  d E =-.153271E-52  mag=     8.0000
```

```
* Integrated atomic properties
# Integrable properties 1 to 4
# Id   cp   ncp   Name  Z   mult     Volume            Pop             Lap          electrons
  1    1    1      B    5   --   1.14107660E+01  2.61341174E+00  4.74633821E-02  6.25318853E-01
  2    2    2      B    5   --   1.13143065E+01  2.60874043E+00  4.69339148E-02  6.31162883E-01
  3    3    3      B    5   --   1.15627867E+01  2.63954468E+00  1.15670596E-01  6.28799716E-01
  4    4    4      B    5   --   1.11657213E+01  2.61381951E+00 -6.75244397E-02  6.30883834E-01
  5    5    5      B    5   --   1.17629778E+01  2.62891107E+00  2.90444467E-02  6.37380112E-01
  6    6    6      B    5   --   1.13464824E+01  2.61151214E+00  3.51254256E-02  6.30266941E-01
  7    7    7      B    5   --   1.15926892E+01  2.64205405E+00 -3.86769474E-02  6.26372333E-01
  8    8    8      B    5   --   1.14830713E+01  2.65505706E+00  1.58030876E-02  6.47967498E-01
  9    9    9      O    8   --   8.81793176E+01  9.49953496E+00 -7.21939658E-01  7.46494750E+00
  10   10   10     O    8   --   8.14397488E+01  9.41016603E+00 -6.27353108E-01  7.50159081E+00
  11   11   11     O    8   --   8.87714837E+01  9.38533553E+00  5.65095793E-02  7.43674202E+00
  12   12   12     O    8   --   8.76106687E+01  8.96625387E+00 -3.58496867E-01  6.95906908E+00
  13   13   13     O    8   --   7.66502826E+01  9.41626688E+00 -9.06937510E-01  7.47222665E+00
  14   14   14     O    8   --   1.12413049E+02  9.57978426E+00 -2.62305225E-02  7.60498314E+00
  15   15   15     O    8   --   8.19842021E+01  9.39097552E+00 -1.64666059E-01  7.43667056E+00
  16   16   16     O    8   --   9.88636520E+01  9.37053713E+00 -3.13042058E-01  7.41104299E+00
  17   17   17     O    8   --   8.06960790E+01  9.36668857E+00 -2.58011044E-01  7.42890428E+00
  18   18   18     O    8   --   9.00800437E+01  8.99153406E+00 -3.21769367E-01  7.00009142E+00
  19   19   19     O    8   --   9.79512097E+01  9.33874667E+00 -5.09669082E-01  7.39457665E+00
  20   20   20     O    8   --   1.11059434E+02  9.56026003E+00 -5.95489957E-02  7.60732206E+00
  21   21   21     O    8   --   9.03933040E+01  9.45644972E+00 -2.99606590E-02  7.46051973E+00
  22   22   22     O    8   --   8.15725086E+01  9.49826197E+00 -6.80910624E-01  7.50565148E+00
  23   23   23     O    8   --   8.57237378E+01  9.45289400E+00 -2.05945069E-01  7.47466568E+00
  24   24   24     O    8   --   9.10079588E+01  8.89890643E+00 -4.69899329E-02  6.97105573E+00
  25   25   25     O    8   --   8.16051263E+01  9.31957832E+00 -4.59884519E-01  7.12655030E+00
  26   26   26     O    8   --   1.14882838E+02  9.55501349E+00 -1.80984128E-01  7.59098821E+00
  27   27   27     O    8   --   8.60686236E+01  9.40463212E+00  1.02180595E-01  7.43883075E+00
  28   28   28     O    8   --   9.80448903E+01  9.25003118E+00 -7.95077489E-01  7.34295487E+00
  29   29   29     O    8   --   8.03551011E+01  9.39023211E+00  3.79825226E+00  7.42058747E+00
  30   30   30     O    8   --   9.04967591E+01  9.40401595E+00 -4.68403876E-01  7.44964150E+00
  31   31   31     O    8   --   1.00258177E+02  9.39004206E+00 -4.18650538E-02  7.39904860E+00
  32   32   32     O    8   --   1.12236108E+02  9.53049770E+00  2.63996579E-01  7.60721248E+00
  33   33   33     S    16  --   1.58785850E+02  1.58781617E+01  3.12400102E-02  6.21593087E+00
  34   34   34     S    16  --   1.53587975E+02  1.67952423E+01  2.53200764E-01  6.20744080E+00
  35   35   35     S    16  --   1.60756870E+02  1.58670647E+01  4.94076570E-01  6.28843204E+00
  36   36   36     S    16  --   1.58379101E+02  1.61151146E+01  6.62768019E-02  6.24293455E+00
  37   37   37     S    16  --   1.58901881E+02  1.57467252E+01  1.73081852E+00  6.17498672E+00
  38   38   38     S    16  --   1.52516643E+02  1.92594823E+01  8.78096603E-01  6.16447801E+00
  39   39   39     S    16  --   1.68189937E+02  1.55032584E+01 -2.26564395E-01  6.26887845E+00
  40   40   40     S    16  --   1.58886029E+02  1.58752935E+01  6.30702915E-01  6.21297669E+00
  41   41   41     V    23  --   5.18344645E+01  2.02038989E+01  5.49875843E-01  1.08750776E+01
  42   42   42     V    23  --   5.37026156E+01  2.00775677E+01  4.93339211E-01  1.09369127E+01
  43   43   43     V    23  --   5.40810097E+01  1.98159592E+01  8.48954566E-02  1.10081453E+01
  44   44   44     V    23  --   5.44114855E+01  2.03592100E+01  5.06674284E-01  1.10211479E+01
  45   45   45     V    23  --   5.18501984E+01  2.41794653E+01 -2.83821297E+00  1.08301765E+01
  46   46   46     V    23  --   5.32269236E+01  2.01330017E+01 -3.89892078E-01  1.09193114E+01
  47   47   47     V    23  --   5.47832352E+01  1.96975388E+01 -1.29757669E-01  1.10199074E+01
  48   48   48     V    23  --   5.60853568E+01  2.10061596E+01  6.38137274E-01  1.10492318E+01
------------------------------------------------------------------------------------------------
  Sum                            3.99996268E+03  5.42352833E+02  2.27462493E-12  3.19999995E+02
```

The error bar is the root of the sum of the squares of the two changes in each element's mean. It covers the settings and the choice between these two functionals, and not the choice of how to divide space.

| Element | First run (e) | Lighter settings (e) | HSE06 (e) | ± |
| --- | --- | --- | --- | --- |
| V | +2.043 | +2.038 | +2.043 | 0.007 |
| B | +2.399 | +2.382 | +2.368 | 0.022 |
| S | -0.231 | -0.230 | -0.222 | 0.008 |
| O | -1.404 | -1.397 | -1.396 | 0.007 |

Hirshfeld's rule divides space otherwise. It shares the density at each point among the atoms in proportion to their free, neutral densities, and usually gives smaller charges. Here it was applied to the smooth valence density of the first run.

```
* Integrated atomic properties
# Integrable properties 1 to 4
# Id   cp   ncp   Name  Z   mult     Volume            Pop             Lap          electrons
  1    1    1      B    5   --   7.49238692E+01  4.67885860E+00  4.13585966E+00  2.71515274E+00
  2    2    2      B    5   --   7.53404329E+01  4.70684446E+00  4.09902112E+00  2.73787304E+00
  3    3    3      B    5   --   7.26882393E+01  4.68829997E+00  4.12539567E+00  2.72010460E+00
  4    4    4      B    5   --   7.48593621E+01  4.70210784E+00  4.08166777E+00  2.73441035E+00
  5    5    5      B    5   --   7.39770313E+01  4.68959782E+00  4.08500735E+00  2.72188068E+00
  6    6    6      B    5   --   7.68878994E+01  4.72533310E+00  4.09351880E+00  2.73517486E+00
  7    7    7      B    5   --   7.45585638E+01  4.68561743E+00  4.12526535E+00  2.71505003E+00
  8    8    8      B    5   --   7.61034355E+01  4.74549718E+00  4.03759977E+00  2.77034522E+00
  9    9    9      O    8   --   5.16064991E+01  8.28097716E+00 -2.80176830E+00  6.25806653E+00
  10   10   10     O    8   --   4.78087328E+01  8.27753945E+00 -2.97769969E+00  6.24324950E+00
  11   11   11     O    8   --   5.23351599E+01  8.22164601E+00 -2.74028374E+00  6.24856282E+00
  12   12   12     O    8   --   5.72192927E+01  8.24604432E+00 -1.92160557E+00  6.26389641E+00
  13   13   13     O    8   --   4.60305324E+01  8.22534589E+00 -2.97756702E+00  6.22986547E+00
  14   14   14     O    8   --   6.14257927E+01  8.18889179E+00 -2.96955160E+00  6.18675706E+00
  15   15   15     O    8   --   4.94302124E+01  8.32181662E+00 -2.74823589E+00  6.24896591E+00
  16   16   16     O    8   --   5.85323807E+01  8.36636211E+00 -2.50493116E+00  6.27757932E+00
  17   17   17     O    8   --   4.89546441E+01  8.38909373E+00 -2.75847692E+00  6.24974403E+00
  18   18   18     O    8   --   5.81410786E+01  8.31885542E+00 -1.96419599E+00  6.28182332E+00
  19   19   19     O    8   --   5.83498489E+01  8.28888526E+00 -2.46666899E+00  6.27814722E+00
  20   20   20     O    8   --   6.14197661E+01  8.20742296E+00 -2.95464657E+00  6.19428690E+00
  21   21   21     O    8   --   5.25860677E+01  8.25195678E+00 -2.77444854E+00  6.25794224E+00
  22   22   22     O    8   --   4.79104715E+01  8.23626342E+00 -2.97736646E+00  6.24563932E+00
  23   23   23     O    8   --   5.06029607E+01  8.24073896E+00 -2.80849723E+00  6.26199282E+00
  24   24   24     O    8   --   5.84407450E+01  8.33940111E+00 -1.93673987E+00  6.26769469E+00
  25   25   25     O    8   --   5.35175376E+01  8.29452478E+00 -2.22266428E+00  6.29047130E+00
  26   26   26     O    8   --   6.40564742E+01  8.20757022E+00 -2.85472852E+00  6.19085432E+00
  27   27   27     O    8   --   5.05370539E+01  8.26390393E+00 -2.76107970E+00  6.24891112E+00
  28   28   28     O    8   --   6.12691244E+01  8.25843808E+00 -2.35969264E+00  6.26125566E+00
  29   29   29     O    8   --   4.87155553E+01  8.23303017E+00 -2.74479036E+00  6.24686571E+00
  30   30   30     O    8   --   5.26833406E+01  8.27139082E+00 -2.76852250E+00  6.25927536E+00
  31   31   31     O    8   --   5.91582481E+01  8.24959164E+00 -2.45119085E+00  6.27993351E+00
  32   32   32     O    8   --   6.20118046E+01  8.19411176E+00 -2.95448037E+00  6.19370567E+00
  33   33   33     S    16  --   1.43257443E+02  1.55606396E+01 -2.78977899E-01  5.94537668E+00
  34   34   34     S    16  --   1.38652734E+02  1.58578594E+01 -2.35308432E-01  5.96465495E+00
  35   35   35     S    16  --   1.41855367E+02  1.55724715E+01 -3.48245310E-01  5.99745949E+00
  36   36   36     S    16  --   1.42169495E+02  1.71377553E+01 -2.48940964E-01  5.99819627E+00
  37   37   37     S    16  --   1.45390875E+02  1.57337449E+01 -2.29599264E-01  5.92856352E+00
  38   38   38     S    16  --   1.39475664E+02  1.55257113E+01 -1.77553639E-01  5.93753096E+00
  39   39   39     S    16  --   1.48793521E+02  1.57953037E+01 -3.14307201E-01  5.99986118E+00
  40   40   40     S    16  --   1.42475971E+02  1.57827129E+01 -2.36986181E-01  5.98480949E+00
  41   41   41     V    23  --   1.19763735E+02  2.20787196E+01  4.20757941E+00  1.25274371E+01
  42   42   42     V    23  --   1.15854243E+02  2.15035654E+01  4.02072875E+00  1.25390268E+01
  43   43   43     V    23  --   1.19977963E+02  2.18349675E+01  4.13841942E+00  1.25822725E+01
  44   44   44     V    23  --   1.16673102E+02  2.53957413E+01  4.05302378E+00  1.25869035E+01
  45   45   45     V    23  --   1.17115781E+02  2.27950710E+01  4.08748133E+00  1.24800607E+01
  46   46   46     V    23  --   1.18396192E+02  2.17622559E+01  4.06198286E+00  1.25351357E+01
  47   47   47     V    23  --   1.22582295E+02  2.21351976E+01  4.11149097E+00  1.25871672E+01
  48   48   48     V    23  --   1.15446143E+02  2.18231553E+01  4.00570965E+00  1.25900672E+01
------------------------------------------------------------------------------------------------
  Sum                            3.99996268E+03  5.42290831E+02 -5.81259485E-11  3.20000001E+02
```

critic2 took 10.0 s, reading the grids included, with 16 threads (AMD EPYC).

| Element | Valence | Mean N | Hirshfeld charge (e) | Bader charge (e) |
| --- | --- | --- | --- | --- |
| V | 13 | 12.554 | +0.446 | +2.043 |
| B | 3 | 2.731 | +0.269 | +2.399 |
| S | 6 | 5.970 | +0.030 | -0.231 |
| O | 6 | 6.249 | -0.249 | -1.404 |

The nominal charges are oxidation states that were assumed with the composition, and not calculated, so they need not be this structure's. Against them the mean Bader charges are V +2.04 for +5 (41%), B +2.40 for +3 (80%), S -0.23 for -2 (12%) and O -1.40 for -2 (70%).

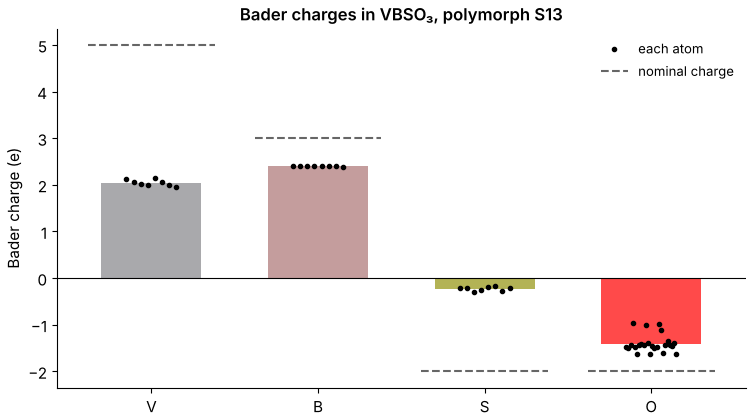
The Bader charge of each atom (dots) and each element's mean (bars), with the assumed nominal charges (dashed).

Neighbours are pairs with no third atom in the sphere that they span, and within 1.2 times either atom's nearest distance, with each distance scaled by the two covalent radii. A contact with under a fifth of the density of the densest one between the same elements is left out, as is one whose line dips twice. Along each pair's straight line the density of all electrons was interpolated, and its least value found. That lies close to the bond critical point of an unbent bond. It is low where closed shells touch, and higher where electrons are shared. Its place divides the distance into two radii.

| Pair | Distance (Å) | In the cell | Least density (e/Å³) | First radius (Å) | Second radius (Å) |
| --- | --- | --- | --- | --- | --- |
| B4–O8 | 1.328 | 1 | 1.585 | 0.44 | 0.89 |
| B6–O23 | 1.346 | 1 | 1.515 | 0.44 | 0.90 |
| B2–O11 | 1.350 | 1 | 1.502 | 0.45 | 0.90 |
| B4–O6 | 1.353 | 1 | 1.398 | 0.45 | 0.91 |
| B1–O6 | 1.356 | 1 | 1.387 | 0.45 | 0.91 |
| B5–O15 | 1.357 | 1 | 1.462 | 0.45 | 0.91 |
| B1–O3 | 1.359 | 1 | 1.456 | 0.45 | 0.91 |
| B2–O12 | 1.361 | 1 | 1.373 | 0.45 | 0.91 |
| B7–O24 | 1.361 | 1 | 1.379 | 0.45 | 0.91 |
| B8–O20 | 1.361 | 1 | 1.487 | 0.45 | 0.91 |
| B6–O24 | 1.362 | 1 | 1.367 | 0.45 | 0.91 |
| B3–O12 | 1.363 | 1 | 1.373 | 0.45 | 0.91 |
| B8–O18 | 1.363 | 1 | 1.436 | 0.45 | 0.91 |
| B7–O13 | 1.365 | 1 | 1.445 | 0.45 | 0.91 |
| B3–O1 | 1.369 | 1 | 1.425 | 0.45 | 0.92 |
| B3–O9 | 1.376 | 1 | 1.405 | 0.45 | 0.92 |
| B1–O7 | 1.379 | 1 | 1.397 | 0.46 | 0.92 |
| B5–O18 | 1.380 | 1 | 1.378 | 0.46 | 0.92 |
| B5–O19 | 1.383 | 1 | 1.385 | 0.46 | 0.93 |
| B7–O21 | 1.383 | 1 | 1.369 | 0.46 | 0.93 |
| B8–O22 | 1.397 | 1 | 1.319 | 0.46 | 0.94 |
| B2–O2 | 1.399 | 1 | 1.322 | 0.46 | 0.94 |
| B6–O14 | 1.404 | 1 | 1.306 | 0.46 | 0.94 |
| B4–O5 | 1.422 | 1 | 1.243 | 0.47 | 0.95 |
| S1–S8 | 1.969 | 1 | 1.183 | 1.00 | 0.96 |
| S2–S3 | 1.971 | 1 | 1.177 | 0.99 | 0.99 |
| S6–S7 | 1.974 | 1 | 1.173 | 1.01 | 0.97 |
| S4–S5 | 1.981 | 1 | 1.161 | 0.97 | 1.01 |
| V2–O4 | 1.676 | 1 | 1.419 | 0.85 | 0.82 |
| V6–O16 | 1.677 | 1 | 1.422 | 0.86 | 0.82 |
| V1–O10 | 1.713 | 1 | 1.280 | 0.87 | 0.84 |
| V5–O17 | 1.813 | 1 | 1.041 | 0.92 | 0.89 |
| V7–O23 | 1.822 | 1 | 0.910 | 0.91 | 0.91 |
| V3–O11 | 1.827 | 1 | 0.900 | 0.91 | 0.91 |
| V4–O10 | 1.837 | 1 | 0.879 | 0.92 | 0.92 |
| V1–O8 | 1.855 | 1 | 0.850 | 0.93 | 0.93 |
| V3–O4 | 1.860 | 1 | 0.808 | 0.93 | 0.93 |
| V7–O16 | 1.864 | 1 | 0.800 | 0.93 | 0.93 |
| V5–O20 | 1.872 | 1 | 0.912 | 0.94 | 0.94 |
| V8–O19 | 1.911 | 1 | 0.717 | 0.94 | 0.97 |
| V4–O7 | 1.924 | 1 | 0.704 | 0.94 | 0.98 |
| V4–O17 | 1.966 | 1 | 0.637 | 0.96 | 1.00 |
| V8–O22 | 1.967 | 1 | 0.620 | 0.96 | 1.00 |
| V2–O9 | 1.971 | 1 | 0.634 | 0.97 | 1.01 |
| V6–O21 | 1.974 | 1 | 0.628 | 0.97 | 1.01 |
| V5–O21 | 1.990 | 1 | 0.609 | 0.98 | 1.01 |
| V6–O17 | 2.002 | 1 | 0.599 | 0.98 | 1.02 |
| V2–O1 | 2.008 | 1 | 0.577 | 0.98 | 1.02 |
| V5–O3 | 2.008 | 1 | 0.596 | 0.98 | 1.02 |
| V6–O13 | 2.013 | 1 | 0.565 | 0.99 | 1.03 |
| V8–O15 | 2.018 | 1 | 0.550 | 0.99 | 1.03 |
| V1–O9 | 2.024 | 1 | 0.553 | 0.99 | 1.03 |
| V4–O3 | 2.043 | 1 | 0.508 | 1.00 | 1.04 |
| V3–O7 | 2.045 | 1 | 0.509 | 1.00 | 1.04 |
| V5–O22 | 2.046 | 1 | 0.536 | 1.00 | 1.04 |
| V1–O15 | 2.069 | 1 | 0.501 | 1.01 | 1.06 |
| V7–O1 | 2.074 | 1 | 0.477 | 1.00 | 1.08 |
| V8–O5 | 2.074 | 1 | 0.482 | 1.00 | 1.08 |
| V3–O13 | 2.080 | 1 | 0.471 | 1.00 | 1.08 |
| V7–O19 | 2.099 | 1 | 0.439 | 1.03 | 1.07 |
| V7–O14 | 2.108 | 1 | 0.440 | 1.01 | 1.10 |
| V3–O2 | 2.112 | 1 | 0.434 | 1.01 | 1.10 |
| V1–O5 | 2.117 | 1 | 0.434 | 1.02 | 1.10 |
| V2–O5 | 2.138 | 1 | 0.413 | 1.03 | 1.11 |
| V8–O14 | 2.139 | 1 | 0.396 | 1.03 | 1.11 |
| V4–O2 | 2.141 | 1 | 0.397 | 1.03 | 1.11 |
| V2–O14 | 2.272 | 1 | 0.309 | 1.09 | 1.18 |
| V6–O2 | 2.297 | 1 | 0.291 | 1.10 | 1.19 |
| V2–S4 | 2.386 | 1 | 0.504 | 1.07 | 1.31 |
| V8–S2 | 2.413 | 1 | 0.442 | 1.06 | 1.35 |
| V6–S8 | 2.428 | 1 | 0.463 | 1.09 | 1.34 |
| V7–S7 | 2.429 | 1 | 0.436 | 1.07 | 1.36 |
| V3–S3 | 2.435 | 1 | 0.429 | 1.07 | 1.36 |
| V4–S6 | 2.435 | 1 | 0.429 | 1.07 | 1.36 |
| V1–S1 | 2.475 | 1 | 0.413 | 1.09 | 1.39 |
| V5–S5 | 2.495 | 1 | 0.410 | 1.10 | 1.40 |

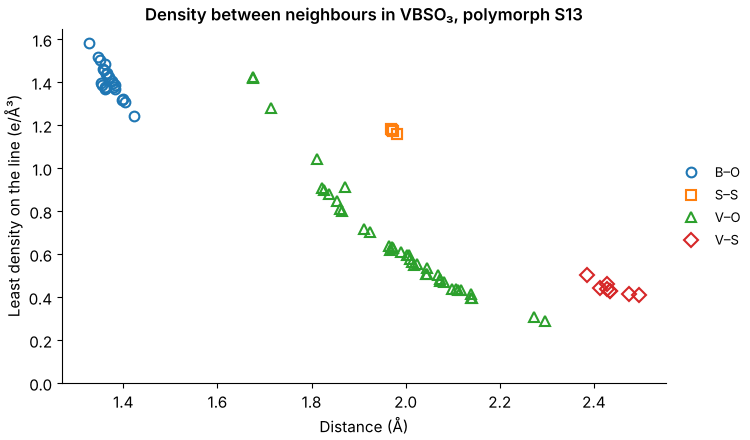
The least electron density on the straight line between each pair of neighbours, against their distance.

This is the density in e/Å³ along the densest contact of each pair of elements, against the share of the way from the first atom to the second.

| Share | B–O, 1.33 Å | S–S, 1.97 Å | V–O, 1.68 Å | V–S, 2.39 Å |
| --- | --- | --- | --- | --- |
| 0.15 | 13.3 | 18.1 | 21.8 | 11.7 |
| 0.20 | 4.8 | 4.79 | 12.4 | 7.03 |
| 0.25 | 2.31 | 1.98 | 9.28 | 3.42 |
| 0.30 | 1.66 | 1.48 | 6.1 | 1.6 |
| 0.35 | 1.6 | 1.35 | 3.75 | 0.837 |
| 0.40 | 1.75 | 1.27 | 2.35 | 0.562 |
| 0.45 | 2 | 1.21 | 1.66 | 0.504 |
| 0.50 | 2.34 | 1.18 | 1.43 | 0.548 |
| 0.55 | 2.77 | 1.19 | 1.51 | 0.658 |
| 0.60 | 3.33 | 1.24 | 1.86 | 0.825 |
| 0.65 | 4.05 | 1.31 | 2.46 | 1.04 |
| 0.70 | 4.92 | 1.43 | 3.35 | 1.28 |
| 0.75 | 5.92 | 1.94 | 4.57 | 1.52 |
| 0.80 | 7.32 | 4.77 | 6.05 | 2.24 |
| 0.85 | 12.5 | 18.1 | 8.21 | 7.55 |

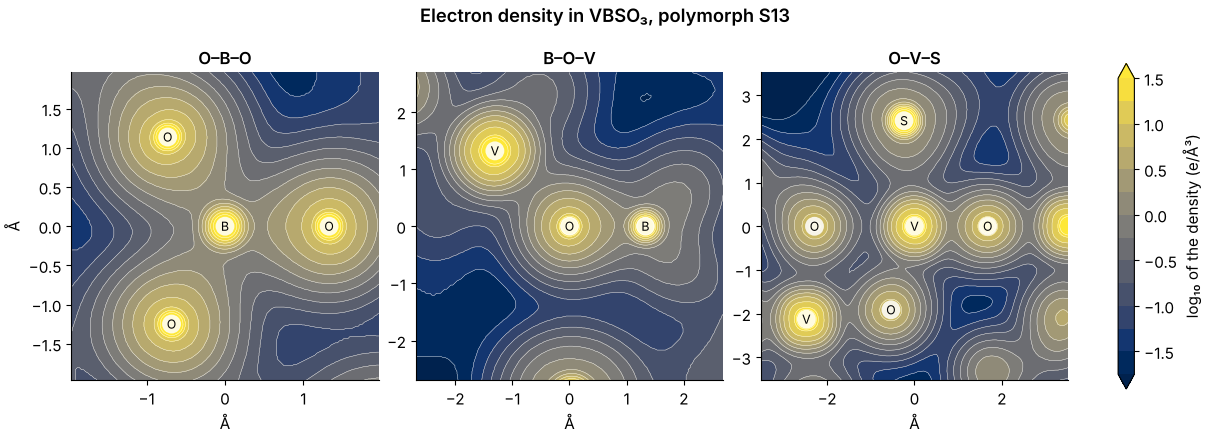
The density of all electrons in planes through O–B–O, B–O–V and O–V–S, with contours a quarter of a decade apart. Atoms within 0.35 Å of a plane are labelled.

The electron localisation function, ELF, is near 1 where electrons pair, 0.5 in a uniform gas, and near 0 between closed shells. It was found from the smooth valence orbitals, as the mean of the two spins', on a grid of 36×64×64 points, so it is only qualitative near a nucleus, and means nothing inside the cores. These are its values along the same lines.

| Share | B–O | S–S | V–O | V–S |
| --- | --- | --- | --- | --- |
| 0.25 | 0.50 | 0.55 | 0.75 | 0.64 |
| 0.30 | 0.68 | 0.70 | 0.73 | 0.43 |
| 0.35 | 0.80 | 0.78 | 0.61 | 0.23 |
| 0.40 | 0.85 | 0.82 | 0.42 | 0.20 |
| 0.45 | 0.87 | 0.83 | 0.27 | 0.37 |
| 0.50 | 0.88 | 0.83 | 0.27 | 0.66 |
| 0.55 | 0.87 | 0.82 | 0.43 | 0.85 |
| 0.60 | 0.85 | 0.80 | 0.65 | 0.91 |
| 0.65 | 0.81 | 0.75 | 0.78 | 0.93 |
| 0.70 | 0.74 | 0.66 | 0.81 | 0.91 |
| 0.75 | 0.64 | 0.50 | 0.78 | 0.87 |

| Pair | Mean ELF where the density is least |
| --- | --- |
| B–O | 0.75 |
| S–S | 0.82 |
| V–O | 0.16 |
| V–S | 0.30 |

Only the outer shell of B counts in this ELF, which raises it beside that element even where a bond is ionic. A high value there doesn't show covalent bonding.

Its maxima above 0.6 that lie over 0.45 Å from every nucleus mark bonding pairs, lone pairs, or the closed outer shell of an anion or a cation. One this close to a heavy atom can lie inside its core. In a void with almost no density the function is unreliable. Those over 0.5 Å beyond the nearest atom's covalent radius aren't listed. This is the highest beside each site.

| Nearest site | ELF | Fractional position | Distance (Å) | Next nearest | Its distance (Å) |
| --- | --- | --- | --- | --- | --- |
| S6 | 0.96 | 0.944 0.000 0.953 | 0.84 | S7 | 2.48 |
| S5 | 0.96 | 0.583 0.203 0.781 | 0.83 | S4 | 2.48 |
| S1 | 0.96 | 0.056 0.703 0.281 | 0.83 | S8 | 2.51 |
| S2 | 0.96 | 0.417 0.500 0.453 | 0.76 | S3 | 2.41 |
| S7 | 0.95 | 0.583 0.844 0.125 | 0.83 | S6 | 2.50 |
| S3 | 0.95 | 0.111 0.328 0.625 | 0.83 | B8 | 2.38 |
| S8 | 0.95 | 0.694 0.547 0.453 | 0.84 | S1 | 2.47 |
| S4 | 0.95 | 0.222 0.047 0.953 | 0.83 | S5 | 2.51 |
| O18 | 0.90 | 0.806 0.141 0.562 | 0.59 | B5 | 1.70 |
| O20 | 0.89 | 0.083 0.000 0.766 | 0.63 | B8 | 1.84 |
| B5 | 0.89 | 0.861 0.203 0.469 | 0.68 | O18 | 0.71 |
| B8 | 0.89 | 0.000 0.141 0.562 | 0.65 | O18 | 0.72 |
| B6 | 0.89 | 0.278 0.078 0.250 | 0.69 | O14 | 0.71 |
| O3 | 0.89 | 0.417 0.766 0.875 | 0.67 | B1 | 0.69 |
| O9 | 0.89 | 0.889 0.328 0.031 | 0.69 | B3 | 0.70 |
| O7 | 0.89 | 0.250 0.734 0.859 | 0.69 | B1 | 0.70 |
| O2 | 0.89 | 0.778 0.578 0.750 | 0.68 | B2 | 0.73 |
| O21 | 0.88 | 0.361 0.828 0.547 | 0.68 | B7 | 0.72 |
| B4 | 0.88 | 0.361 0.469 0.156 | 0.70 | O5 | 0.73 |
| O23 | 0.88 | 0.111 0.047 0.234 | 0.67 | B6 | 0.68 |
| B3 | 0.88 | 0.722 0.281 0.031 | 0.66 | O1 | 0.72 |
| O11 | 0.88 | 0.611 0.547 0.734 | 0.67 | B2 | 0.69 |
| O15 | 0.88 | 0.917 0.281 0.375 | 0.68 | B5 | 0.69 |
| O12 | 0.88 | 0.694 0.375 0.859 | 0.57 | B2 | 1.52 |
| B7 | 0.88 | 0.194 0.797 0.531 | 0.67 | O13 | 0.72 |
| O8 | 0.88 | 0.639 0.438 0.250 | 0.61 | B4 | 1.71 |
| O22 | 0.88 | 0.194 0.125 0.547 | 0.68 | B8 | 0.74 |
| O5 | 0.88 | 0.306 0.375 0.219 | 0.60 | V8 | 1.48 |
| O6 | 0.88 | 0.361 0.672 0.969 | 0.65 | B1 | 0.72 |
| O24 | 0.88 | 0.194 0.875 0.359 | 0.61 | B7 | 1.49 |
| O14 | 0.87 | 0.306 0.172 0.188 | 0.60 | B6 | 1.66 |
| O13 | 0.87 | 0.167 0.703 0.609 | 0.60 | V3 | 1.51 |
| B2 | 0.87 | 0.750 0.469 0.828 | 0.69 | O12 | 0.71 |
| O1 | 0.87 | 0.639 0.219 0.125 | 0.63 | V7 | 1.56 |
| O19 | 0.87 | 0.611 0.266 0.297 | 0.62 | V8 | 1.71 |
| O17 | 0.86 | 0.861 0.891 0.703 | 0.61 | V4 | 1.76 |
| O4 | 0.86 | 0.222 0.469 0.844 | 0.56 | V3 | 1.34 |
| O16 | 0.86 | 0.750 0.969 0.344 | 0.56 | V7 | 1.30 |
| O10 | 0.85 | 0.806 0.672 0.984 | 0.61 | V4 | 1.41 |
| V3 | 0.83 | 0.167 0.578 0.766 | 0.50 | O4 | 1.68 |
| V5 | 0.83 | 0.472 0.953 0.734 | 0.54 | O3 | 1.61 |
| V7 | 0.83 | 0.722 0.125 0.219 | 0.55 | O1 | 1.74 |
| V1 | 0.82 | 0.861 0.516 0.188 | 0.49 | O8 | 1.55 |
| V2 | 0.82 | 0.361 0.266 0.016 | 0.52 | O1 | 1.69 |
| V8 | 0.82 | 0.389 0.266 0.391 | 0.52 | O19 | 1.71 |
| V6 | 0.82 | 0.833 0.828 0.547 | 0.48 | O16 | 1.64 |
| V4 | 0.82 | 0.917 0.766 0.875 | 0.50 | O7 | 1.58 |

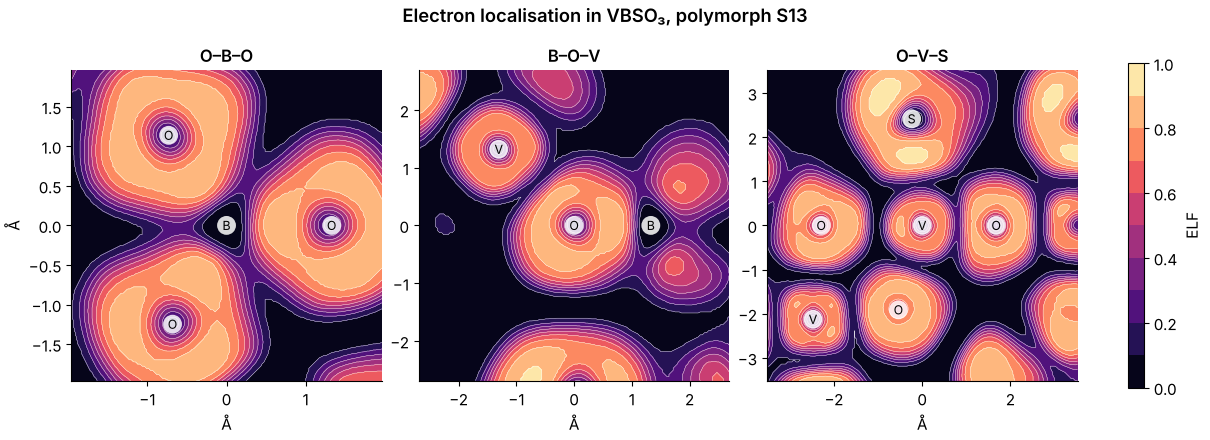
The electron localisation function of the valence electrons in planes through O–B–O, B–O–V and O–V–S. Atoms within 0.35 Å of a plane are labelled, and values inside their cores mean nothing. Any specks or ragged edges where the density is low are numerical noise.

VASP averages an electron's electrostatic energy in the smooth density over a small sphere round each nucleus. Between atoms of one element, a lower energy tends to bind the core electrons more tightly. It isn't a core level, which also feels exchange and correlation, and the true shape of the atom's own shells inside its sphere. So calculated core levels can split by more or less. These are VASP's values in eV, with the atoms in order of atomic number.

```
 average (electrostatic) potential at core
       1 -30.2951       2 -30.0340       3 -30.2331       4 -30.3135       5 -30.1851
       6 -30.0315       7 -30.2673       8 -30.1043       9-120.1398      10-120.2826
      11-120.3277      12-120.5517      13-120.9164      14-120.5650      15-120.1292
      16-119.7186      17-120.1591      18-120.3411      19-119.5500      20-120.3831
      21-120.0797      22-120.3296      23-120.1544      24-120.5083      25-120.3560
      26-120.5391      27-120.2080      28-119.8586      29-120.3280      30-120.4317
      31-119.4970      32-120.3756      33-140.5648      34-140.3924      35-140.1215
      36-140.1085      37-140.6447      38-140.4798      39-139.9719      40-140.2196
      41-103.3808      42-103.2562      43-102.2514      44-102.4153      45-104.1091
      46-103.3249      47-102.1376      48-102.2605
```

| Site | Energy at the core (eV) | Below the element's mean (eV) | Madelung potential of the Bader charges (V) | Of the nominal charges (V) |
| --- | --- | --- | --- | --- |
| V1 | -103.381 | +0.49 | -22.88 | -43.21 |
| V2 | -103.256 | +0.36 | -21.56 | -40.36 |
| V3 | -102.251 | -0.64 | -22.01 | -43.68 |
| V4 | -102.415 | -0.48 | -21.41 | -41.68 |
| V5 | -104.109 | +1.22 | -22.17 | -42.03 |
| V6 | -103.325 | +0.43 | -22.00 | -41.68 |
| V7 | -102.138 | -0.75 | -22.11 | -42.70 |
| V8 | -102.260 | -0.63 | -20.84 | -37.50 |
| B1 | -30.295 | +0.11 | -33.31 | -37.12 |
| B2 | -30.034 | -0.15 | -33.06 | -38.35 |
| B3 | -30.233 | +0.05 | -33.01 | -35.90 |
| B4 | -30.314 | +0.13 | -32.76 | -36.70 |
| B5 | -30.185 | 0.00 | -32.76 | -35.37 |
| B6 | -30.032 | -0.15 | -33.47 | -37.35 |
| B7 | -30.267 | +0.08 | -33.34 | -36.96 |
| B8 | -30.104 | -0.08 | -31.42 | -38.71 |
| S1 | -140.565 | +0.25 | +0.61 | +0.89 |
| S2 | -140.392 | +0.08 | +0.65 | +2.54 |
| S3 | -140.121 | -0.19 | +1.75 | +2.43 |
| S4 | -140.108 | -0.20 | +0.83 | +1.59 |
| S5 | -140.645 | +0.33 | -0.09 | -0.52 |
| S6 | -140.480 | +0.17 | -0.53 | -0.48 |
| S7 | -139.972 | -0.34 | +0.79 | +1.08 |
| S8 | -140.220 | -0.09 | +0.63 | +1.85 |
| O1 | -120.140 | -0.10 | +22.33 | +40.09 |
| O2 | -120.283 | +0.04 | +22.86 | +43.60 |
| O3 | -120.328 | +0.09 | +22.49 | +38.10 |
| O4 | -120.552 | +0.31 | +14.60 | +38.85 |
| O5 | -120.916 | +0.68 | +23.12 | +46.80 |
| O6 | -120.565 | +0.33 | +28.09 | +36.82 |
| O7 | -120.129 | -0.11 | +21.99 | +43.78 |
| O8 | -119.719 | -0.52 | +21.82 | +34.67 |
| O9 | -120.159 | -0.08 | +22.44 | +45.24 |
| O10 | -120.341 | +0.10 | +14.66 | +37.64 |
| O11 | -119.550 | -0.69 | +20.87 | +32.83 |
| O12 | -120.383 | +0.14 | +27.83 | +35.65 |
| O13 | -120.080 | -0.16 | +21.88 | +37.81 |
| O14 | -120.330 | +0.09 | +22.55 | +45.41 |
| O15 | -120.154 | -0.08 | +22.91 | +41.18 |
| O16 | -120.508 | +0.27 | +14.04 | +38.25 |
| O17 | -120.356 | +0.12 | +15.17 | +41.95 |
| O18 | -120.539 | +0.30 | +27.07 | +34.66 |
| O19 | -120.208 | -0.03 | +21.89 | +45.48 |
| O20 | -119.859 | -0.38 | +19.87 | +28.79 |
| O21 | -120.328 | +0.09 | +22.76 | +44.71 |
| O22 | -120.432 | +0.19 | +23.71 | +42.08 |
| O23 | -119.497 | -0.74 | +20.73 | +33.97 |
| O24 | -120.376 | +0.14 | +27.55 | +36.07 |

The Madelung potentials are Ewald sums over point charges at the other nuclei. A higher one binds electrons more tightly, but it leaves out the atom's own charge and the shapes of its neighbours, so it need not follow small shifts. Their energy, E = ½ Σ qV, is -18.14 eV per atom with the Bader charges and -46.47 with the nominal ones.

## Optical properties of VBSO3 in polymorph S13

It is one ordered structure, in space group P1.

#### Set-up

The cell has 48 atoms, and these vectors in Å, which fix the axes x, y and z and all fractional coordinates: a₁ = (5.9989, -0.0213, -0.0222); a₂ = (2.3447, 9.8405, -0.0221); a₃ = (0.6182, 3.1555, 10.0257). The ground state is that of r²SCAN+rVV10 in VASP, at 600 eV on a 3×2×2 mesh, with 320 valence electrons. A Hubbard U − J of 1.9 eV on the d shell of V is added, as calculated in VASP for this composition, chosen within the range tried to match HSE06's moment, and the structure is kept as it was relaxed, without a U and with the relaxation's own spins. The spins are in the lowest collinear order that was found for a cell of 48 atoms, with opposed sublattices.

```
       N       E                     dE             d eps       ncg     rms          rms(c)
DAV:   1     0.745261833927E+04    0.74526E+04   -0.14851E+05  7384   0.191E+03
DAV:   2     0.115635084685E+04   -0.62963E+04   -0.59937E+04 10472   0.115E+03
DAV:   3    -0.347960086201E+03   -0.15043E+04   -0.13955E+04 13008   0.662E+02
DAV:   4    -0.646040697825E+03   -0.29808E+03   -0.28527E+03 13232   0.370E+02
DAV:   5    -0.685723291275E+03   -0.39683E+02   -0.38417E+02 12976   0.125E+02
DAV:   6    -0.692177281890E+03   -0.64540E+01   -0.61707E+01 12880   0.322E+01    0.700E+01
DAV:   7    -0.477024375010E+03    0.21515E+03   -0.11342E+02 12416   0.931E+01    0.339E+01
DAV:   8    -0.476062549860E+03    0.96183E+00   -0.72240E+01 12560   0.507E+01    0.344E+01
DAV:   9    -0.475136140724E+03    0.92641E+00   -0.15137E+01 12352   0.300E+01    0.259E+01
DAV:  10    -0.475926697895E+03   -0.79056E+00   -0.53352E+00 12712   0.181E+01    0.199E+01
DAV:  11    -0.477110243603E+03   -0.11835E+01   -0.37955E+00 12848   0.139E+01    0.139E+01
DAV:  12    -0.477823978597E+03   -0.71373E+00   -0.27742E+00 12816   0.129E+01    0.686E+00
DAV:  13    -0.478020596934E+03   -0.19662E+00   -0.55120E-01 12816   0.799E+00    0.337E+00
DAV:  14    -0.478187581459E+03   -0.16698E+00   -0.15598E-01 13096   0.358E+00    0.159E+00
DAV:  15    -0.478235957283E+03   -0.48376E-01   -0.75338E-02 12816   0.252E+00    0.843E-01
DAV:  16    -0.478242663885E+03   -0.67066E-02   -0.23865E-02 12992   0.111E+00    0.666E-01
DAV:  17    -0.478251071571E+03   -0.84077E-02   -0.84528E-03 12744   0.793E-01    0.534E-01
DAV:  18    -0.478258618182E+03   -0.75466E-02   -0.83667E-03 12792   0.680E-01    0.471E-01
DAV:  19    -0.478264002446E+03   -0.53843E-02   -0.49857E-03 12816   0.487E-01    0.444E-01
DAV:  20    -0.478273474376E+03   -0.94719E-02   -0.13939E-02 12568   0.846E-01    0.412E-01
DAV:  21    -0.478281211267E+03   -0.77369E-02   -0.14179E-02 12704   0.778E-01    0.384E-01
DAV:  22    -0.478290847130E+03   -0.96359E-02   -0.23036E-02 12632   0.105E+00    0.357E-01
DAV:  23    -0.478297071531E+03   -0.62244E-02   -0.14641E-02 12792   0.765E-01    0.337E-01
DAV:  24    -0.478303813053E+03   -0.67415E-02   -0.19979E-02 12728   0.985E-01    0.309E-01
DAV:  25    -0.478310970268E+03   -0.71572E-02   -0.51954E-02 12672   0.145E+00    0.294E-01
DAV:  26    -0.478310745590E+03    0.22468E-03   -0.85242E-03 12464   0.706E-01    0.256E-01
DAV:  27    -0.478316905457E+03   -0.61599E-02   -0.53302E-02 12544   0.155E+00    0.218E-01
DAV:  28    -0.478320181198E+03   -0.32757E-02   -0.35417E-02 12904   0.116E+00    0.209E-01
DAV:  29    -0.478321423127E+03   -0.12419E-02   -0.47017E-03 12672   0.467E-01    0.113E-01
DAV:  30    -0.478322978760E+03   -0.15556E-02   -0.22573E-02 12392   0.999E-01    0.129E-01
DAV:  31    -0.478323671583E+03   -0.69282E-03   -0.23576E-03 12744   0.226E-01    0.109E-01
DAV:  32    -0.478323628554E+03    0.43029E-04   -0.91340E-04  8520   0.269E-01    0.653E-02
DAV:  33    -0.478324300555E+03   -0.67200E-03   -0.78314E-03 11312   0.587E-01    0.820E-02
DAV:  34    -0.478324656101E+03   -0.35555E-03   -0.14768E-03 11696   0.184E-01    0.569E-02
DAV:  35    -0.478324780568E+03   -0.12447E-03   -0.74967E-04  7728   0.174E-01    0.625E-02
DAV:  36    -0.478324847179E+03   -0.66611E-04   -0.20654E-04  6864   0.146E-01    0.347E-02
DAV:  37    -0.478324995027E+03   -0.14785E-03   -0.17956E-03  9296   0.277E-01    0.287E-02
DAV:  38    -0.478325082294E+03   -0.87267E-04   -0.75651E-04  9672   0.141E-01    0.228E-02
DAV:  39    -0.478325117425E+03   -0.35131E-04   -0.14876E-04  8336   0.665E-02    0.168E-02
DAV:  40    -0.478325133384E+03   -0.15960E-04   -0.31818E-04  6344   0.115E-01    0.172E-02
DAV:  41    -0.478325152297E+03   -0.18913E-04   -0.19318E-04  7712   0.650E-02    0.151E-02
DAV:  42    -0.478325158531E+03   -0.62344E-05   -0.31475E-05  5512   0.530E-02
   1 F= -.47832516E+03 E0= -.47832516E+03  d E =-.307363E-38  mag=     8.0000
```

Its density was then held while many empty bands were found on other meshes. ε₂ is the sum of the squared dipoles of all the vertical transitions at each energy, broadened by Gaussians of 0.1 eV, since tetrahedra need too much memory in so large a cell. This treats electrons and holes as independent, so it has no excitons, no local fields and no transitions that need a phonon. These are the optical run's main settings.

```
ENCUT = 600
NBANDS = 338
ISMEAR = 0
SIGMA = 0.1
ISPIN = 2
LDAU = True
LDAUL = -1 -1 -1 2
LDAUU = 0.0 0.0 0.0 1.9
METAGGA = R2SCAN
LUSE_VDW = True
BPARAM = 11.95
CPARAM = 0.0093
ICHARG = 11
LOPTICS = True
OMEGAMAX = 120
NEDOS = 12001
CSHIFT = 1e-06
```

#### Convergence

On the 3×2×1 mesh VASP's real part begins with the static tensor:

```
  frequency dependent      REAL DIELECTRIC FUNCTION (independent particle, no local field effects) density-density
     E(ev)        X           Y           Z
    0.000000    5.569679    5.963499    8.092218
```

On the 4×3×2 mesh VASP's real part begins with the static tensor:

```
  frequency dependent      REAL DIELECTRIC FUNCTION (independent particle, no local field effects) density-density
     E(ev)        X           Y           Z
    0.000000    5.576665    5.979319    8.590509
```

| Mesh | Distinct points | Bands | Complete to (eV) | Least direct gap (eV) | ε₁(0) along x | Along y | Along z | Mean |
| --- | --- | --- | --- | --- | --- | --- | --- | --- |
| 3×2×1 | 4 | 344 | 22.05 | 0.642 | 5.568 | 5.960 | 8.088 | 6.539 |
| 4×3×2 | 14 | 352 | 22.66 | 0.633 | 5.575 | 5.976 | 8.582 | 6.711 |

A run is complete up to its top band's lowest level, measured from the valence top. VASP rounds the number of bands up to suit its processors, so two meshes can have unlike numbers. The finer mesh is the one used from here on. As a check, the static limit was also summed directly from the dipoles at the mesh's points, as ε = 1 + (8π e²/V) Σ w r²/ΔE, where r² is the squared dipole as a mean over x, y and z, with e² = 14.400 eV Å, V = 592.73 Å³ and w each point's weight with its spins. That gives 6.711, against 6.715 from VASP. Up to 20 eV, where both runs are complete, this sum is 6.350 on the coarser mesh and 6.513 on the finer. The table shows how this sum and the oscillator strengths build up with the transitions' energy.

| Up to (eV) | ε₁(0) so far | Electrons' worth of strength |
| --- | --- | --- |
| 1 | 1.138 | 0.04 |
| 2 | 2.327 | 1.36 |
| 3 | 3.149 | 3.50 |
| 4 | 3.697 | 6.38 |
| 5 | 4.191 | 10.62 |
| 6 | 4.545 | 15.20 |
| 7 | 4.867 | 21.06 |
| 8 | 5.179 | 28.58 |
| 10 | 5.690 | 46.24 |
| 12 | 6.013 | 62.85 |
| 14 | 6.208 | 76.81 |
| 16 | 6.327 | 88.29 |
| 18 | 6.427 | 100.66 |
| 20 | 6.513 | 113.98 |
| 22 | 6.584 | 127.28 |
| 24 | 6.633 | 138.44 |
| 26 | 6.660 | 145.69 |
| 28 | 6.671 | 149.18 |
| 30 | 6.676 | 150.67 |
| all | 6.711 | 178.15 |

A complete set of bands would give about the cell's 320 electrons, so 142 are missing, all in transitions above 22.66 eV. One electron's strength at the energy ΔE adds (4π e² ħ²/mV)/ΔE² = 2.33 eV²/ΔE² to the static permittivity. So the permittivity here is too low, by at most 142 × 2.33/22.66² = 0.64, and by less as far as those transitions lie higher.

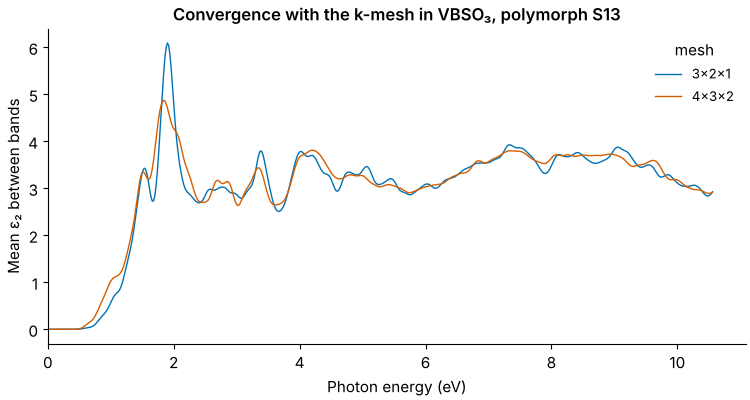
The mean ε₂ of transitions between bands on each k-mesh, as calculated, with no shift and no further smoothing.

#### The gap

The band edges were sought on the finer mesh and in a further run at the held density, at Γ and at the points where the band edges lay without a U. These are VASP's levels in eV round the gap, where the edges and the least direct gap lie.

```
 spin component 1
 k-point     2 :       0.0000    0.5000    0.5000
  band No.  band energies     occupation
    163       4.0966      1.00000
    164       4.3680      1.00000
    165       4.9415      0.00000
    166       5.1671      0.00000
 spin component 1
 k-point     4 :       0.0000    0.3333    0.0000
  band No.  band energies     occupation
    163       4.0870      1.00000
    164       4.1773      1.00000
    165       4.9389      0.00001
    166       5.1751      0.00000
```

So r²SCAN+rVV10+U has the valence top at (0, 0.5, 0.5), spin 1 and the conduction bottom at (0, 0.333, 0), spin 1, and its gap is 4.9389 − 4.3680 = 0.571 eV. The least direct gap is 0.574 eV, at (0, 0.5, 0.5), spin 1.

A semilocal functional tends to make gaps too narrow, so the levels were calculated again in the hybrid HSE06, with no U. A gap needs fewer k-points than a spectrum does. It was run at 500 eV on a 2×2×2 mesh, with the points where the band edges lay without a U added at no weight where the mesh lacks them. r²SCAN+U was run first with the same settings and no rVV10, to give the starting orbitals and a gap to compare with.

```
 spin component 1
 k-point     1 :       0.0000    0.0000    0.0000
  band No.  band energies     occupation
    163       4.0995      1.00000
    164       4.3069      1.00000
    165       4.9509      0.00000
    166       5.1863      0.00000
 k-point     2 :       0.5000    0.0000    0.0000
  band No.  band energies     occupation
    163       3.9932      1.00000
    164       4.0332      1.00000
    165       5.0524      0.00000
    166       5.1462      0.00000
 k-point     3 :       0.0000    0.5000    0.0000
  band No.  band energies     occupation
    163       4.1192      1.00000
    164       4.1398      1.00000
    165       4.9473      0.00000
    166       5.1827      0.00000
 k-point     4 :       0.5000    0.5000    0.0000
  band No.  band energies     occupation
    163       4.0117      1.00000
    164       4.2020      1.00000
    165       5.0611      0.00000
    166       5.1506      0.00000
 k-point     5 :       0.0000    0.0000    0.5000
  band No.  band energies     occupation
    163       4.1112      1.00000
    164       4.1836      1.00000
    165       4.9499      0.00000
    166       5.1712      0.00000
 k-point     6 :       0.5000    0.0000    0.5000
  band No.  band energies     occupation
    163       4.0163      1.00000
    164       4.3155      1.00000
    165       5.0611      0.00000
    166       5.1306      0.00000
 k-point     7 :       0.0000    0.5000    0.5000
  band No.  band energies     occupation
    163       4.1024      1.00000
    164       4.3752      1.00000
    165       4.9505      0.00000
    166       5.1757      0.00000
 k-point     8 :       0.5000    0.5000    0.5000
  band No.  band energies     occupation
    163       4.0087      1.00000
    164       4.0790      1.00000
    165       5.0484      0.00000
    166       5.1359      0.00000
 spin component 2
 k-point     1 :       0.0000    0.0000    0.0000
  band No.  band energies     occupation
    155       4.0411      1.00000
    156       4.1183      1.00000
    157       5.6294      0.00000
    158       5.7936      0.00000
 k-point     2 :       0.5000    0.0000    0.0000
  band No.  band energies     occupation
    155       3.6239      1.00000
    156       3.7470      1.00000
    157       5.7796      0.00000
    158       5.8369      0.00000
 k-point     3 :       0.0000    0.5000    0.0000
  band No.  band energies     occupation
    155       4.0182      1.00000
    156       4.0947      1.00000
    157       5.7265      0.00000
    158       5.8171      0.00000
 k-point     4 :       0.5000    0.5000    0.0000
  band No.  band energies     occupation
    155       3.7667      1.00000
    156       3.8361      1.00000
    157       5.6112      0.00000
    158       5.8047      0.00000
 k-point     5 :       0.0000    0.0000    0.5000
  band No.  band energies     occupation
    155       4.0067      1.00000
    156       4.1069      1.00000
    157       5.7687      0.00000
    158       5.8569      0.00000
 k-point     6 :       0.5000    0.0000    0.5000
  band No.  band energies     occupation
    155       3.7249      1.00000
    156       3.8691      1.00000
    157       5.6307      0.00000
    158       5.8065      0.00000
 k-point     7 :       0.0000    0.5000    0.5000
  band No.  band energies     occupation
    155       4.0455      1.00000
    156       4.1218      1.00000
    157       5.7002      0.00000
    158       5.7919      0.00000
 k-point     8 :       0.5000    0.5000    0.5000
  band No.  band energies     occupation
    155       3.6761      1.00000
    156       3.7321      1.00000
    157       5.7887      0.00000
    158       5.8749      0.00000
```

Its gap is 4.9473 − 4.3752 = 0.572 eV, and its least direct gap among these few points 0.575 eV. The hybrid then took these settings and cycles.

```
ENCUT = 500
NBANDS = 192
ISPIN = 2
GGA = PE
LHFCALC = True
HFSCREEN = 0.20787
PRECFOCK = Fast
```

```
       N       E                     dE             d eps       ncg     rms          rms(c)
DAV:   1    -0.471018063685E+03   -0.47102E+03   -0.53786E+00  9752   0.195E+01    0.231E+00
DAV:   2    -0.471070751033E+03   -0.52687E-01   -0.49207E-01 11760   0.577E+00    0.181E+00
DAV:   3    -0.471062897152E+03    0.78539E-02   -0.95697E-02 11728   0.234E+00    0.143E+00
DAV:   4    -0.471060763630E+03    0.21335E-02   -0.26302E-02 11184   0.108E+00    0.104E+00
DAV:   5    -0.471059331382E+03    0.14322E-02   -0.48253E-03  6480   0.554E-01    0.782E-01
DAV:   6    -0.471058736795E+03    0.59459E-03   -0.42578E-03  6280   0.508E-01    0.590E-01
DAV:   7    -0.471058413849E+03    0.32295E-03   -0.21675E-03  5128   0.412E-01
   1 F= -.47105841E+03 E0= -.47105841E+03  d E =-.179089E-29  mag=     8.0000
```

These are its levels at every point that was run.

```
 spin component 1
 k-point     1 :       0.0000    0.0000    0.0000
  band No.  band energies     occupation
    163       3.5900      1.00000
    164       3.8976      1.00000
    165       5.2653      0.00000
    166       5.5142      0.00000
 k-point     2 :       0.5000    0.0000    0.0000
  band No.  band energies     occupation
    163       3.4969      1.00000
    164       3.5333      1.00000
    165       5.3735      0.00000
    166       5.4801      0.00000
 k-point     3 :       0.0000    0.5000    0.0000
  band No.  band energies     occupation
    163       3.5829      1.00000
    164       3.6191      1.00000
    165       5.2646      0.00000
    166       5.5079      0.00000
 k-point     4 :       0.5000    0.5000    0.0000
  band No.  band energies     occupation
    163       3.5127      1.00000
    164       3.8390      1.00000
    165       5.3720      0.00000
    166       5.4861      0.00000
 k-point     5 :       0.0000    0.0000    0.5000
  band No.  band energies     occupation
    163       3.5850      1.00000
    164       3.6746      1.00000
    165       5.2708      0.00000
    166       5.4974      0.00000
 k-point     6 :       0.5000    0.0000    0.5000
  band No.  band energies     occupation
    163       3.5055      1.00000
    164       3.9418      1.00000
    165       5.3900      0.00000
    166       5.4600      0.00000
 k-point     7 :       0.0000    0.5000    0.5000
  band No.  band energies     occupation
    163       3.5687      1.00000
    164       3.9791      1.00000
    165       5.2763      0.00000
    166       5.5007      0.00000
 k-point     8 :       0.5000    0.5000    0.5000
  band No.  band energies     occupation
    163       3.5250      1.00000
    164       3.5982      1.00000
    165       5.3744      0.00000
    166       5.4659      0.00000
 spin component 2
 k-point     1 :       0.0000    0.0000    0.0000
  band No.  band energies     occupation
    155       3.5370      1.00000
    156       3.6188      1.00000
    157       5.7526      0.00000
    158       6.1020      0.00000
 k-point     2 :       0.5000    0.0000    0.0000
  band No.  band energies     occupation
    155       3.1403      1.00000
    156       3.2317      1.00000
    157       5.9495      0.00000
    158       6.1007      0.00000
 k-point     3 :       0.0000    0.5000    0.0000
  band No.  band energies     occupation
    155       3.5110      1.00000
    156       3.5939      1.00000
    157       5.8753      0.00000
    158       6.1020      0.00000
 k-point     4 :       0.5000    0.5000    0.0000
  band No.  band energies     occupation
    155       3.2786      1.00000
    156       3.4957      1.00000
    157       5.7375      0.00000
    158       6.0915      0.00000
 k-point     5 :       0.0000    0.0000    0.5000
  band No.  band energies     occupation
    155       3.5035      1.00000
    156       3.6073      1.00000
    157       5.9695      0.00000
    158       6.1057      0.00000
 k-point     6 :       0.5000    0.0000    0.5000
  band No.  band energies     occupation
    155       3.2115      1.00000
    156       3.5321      1.00000
    157       5.7729      0.00000
    158       6.0543      0.00000
 k-point     7 :       0.0000    0.5000    0.5000
  band No.  band energies     occupation
    155       3.5561      1.00000
    156       3.6506      1.00000
    157       5.8409      0.00000
    158       6.0043      0.00000
 k-point     8 :       0.5000    0.5000    0.5000
  band No.  band energies     occupation
    155       3.1920      1.00000
    156       3.2221      1.00000
    157       6.0089      0.00000
    158       6.1156      0.00000
```

The valence top lies at (0, 0.5, 0.5) in spin 1 and the conduction bottom at (0, 0.5, 0) in spin 1, so the gap is 5.2646 − 3.9791 = 1.285 eV. Among these points the least direct gap is 1.297 eV, at (0, 0.5, 0.5). At the same settings the hybrid thus changes the gap by +0.713 eV. Those settings, with no rVV10, a lower cutoff and fewer points, take the gap from r²SCAN+rVV10+U's 0.571 to 0.572 eV, which no error bar here covers. Against the gap of the spectrum's own bands, HSE06's lies 1.2855 − 0.5709 = 0.7146 eV higher. Moving all their empty levels up by that puts their least direct gap at 0.574 + 0.715 = 1.29 eV.

These are the gaps within each spin, from the levels of those two runs.

| Spin | r²SCAN+U (eV) | HSE06 (eV) | Change |
| --- | --- | --- | --- |
| 1 | 0.572 | 1.285 | +0.713 |
| 2 | 1.489 | 2.086 | +0.597 |

For an error bar both were run again on a 2×1×1 mesh. First r²SCAN+U, then HSE06:

```
 spin component 1
 k-point     3 :       0.0000    0.5000    0.5000
  band No.  band energies     occupation
    163       4.0902      1.00000
    164       4.3710      1.00000
    165       4.9548      0.00000
    166       5.1835      0.00000
```

```
 spin component 1
 k-point     3 :       0.0000    0.5000    0.5000
  band No.  band energies     occupation
    163       3.5725      1.00000
    164       3.9858      1.00000
    165       5.2778      0.00000
    166       5.5058      0.00000
 spin component 1
 k-point     1 :       0.0000    0.0000    0.0000
  band No.  band energies     occupation
    163       3.5788      1.00000
    164       3.8831      1.00000
    165       5.2712      0.00000
    166       5.5233      0.00000
```

Here the gaps are 4.9548 − 4.3710 = 0.584 eV and 5.2712 − 3.9858 = 1.285 eV, so the hybrid's change is +0.702 eV. HSE06's gaps on the two meshes differ by |1.2855 − 1.2854| = 0.0001 eV.

Spin–orbit coupling was left out, since without a U no p, d or f shell of arsenic or a heavier element makes up 5% of either band edge.

#### Which transitions are allowed

A transition's oscillator strength along an axis is f = ΔE |r|² / (ħ²/2m), with r the dipole between its two states, read from VASP's file WAVEDER. It is added up over degenerate levels, for one spin. ħ²/2m is 3.810 eV Å². Here and below, physical constants are CODATA's. V1 is the highest filled band and C1 the lowest empty one. Here a transition counts as allowed if f reaches 0.05 along some axis, as forbidden if it stays under 0.001, and as weak in between. These are the lowest at the points of the further run, among those from at most the 11 highest filled bands to at most the 7 lowest empty ones, with r²SCAN+rVV10+U's own energies.

At (0, 0.333, 0.5):

| ΔE (eV) | Spin | From | To | r² along x, y, z (Å²) | f along x | f along y | f along z | Kind |
| --- | --- | --- | --- | --- | --- | --- | --- | --- |
| 0.633 | 1 | V1 (V d 64% and S p 24%) | C1 (V d 81% and O p 16%) | 0.0549, 0.1759, 0.0625 | 0.0091 | 0.0292 | 0.0104 | weak |
| 0.840 | 1 | V2 (V d 73% and O p 15%) | C1 (V d 81% and O p 16%) | 0.0302, 0.0181, 0.2281 | 0.0067 | 0.0040 | 0.0503 | allowed |
| 0.858 | 1 | V1 (V d 64% and S p 24%) | C2 (V d 84% and O p 12%) | 0.0006, 0.0060, 0.3353 | 0.0001 | 0.0013 | 0.0755 | allowed |
| 0.910 | 1 | V3 (V d 64% and S p 21%) | C1 (V d 81% and O p 16%) | 0.0101, 0.0128, 0.2819 | 0.0024 | 0.0031 | 0.0673 | allowed |
| 0.955 | 1 | V4 (V d 73% and O p 15%) | C1 (V d 81% and O p 16%) | 0.0118, 0.0253, 0.0448 | 0.0030 | 0.0063 | 0.0112 | weak |
| 1.001 | 1 | V5 (V d 64%, S p 19% and O p 13%) | C1 (V d 81% and O p 16%) | 0.0189, 0.0159, 0.0212 | 0.0050 | 0.0042 | 0.0056 | weak |
| 1.045 | 1 | V1 (V d 64% and S p 24%) | C3 (V d 85% and O p 11%) | 0.0168, 0.0092, 0.0857 | 0.0046 | 0.0025 | 0.0235 | weak |
| 1.065 | 1 | V2 (V d 73% and O p 15%) | C2 (V d 84% and O p 12%) | 0.0088, 0.0036, 0.0095 | 0.0024 | 0.0010 | 0.0027 | weak |
| 1.085 | 1 | V1 (V d 64% and S p 24%) | C4 (V d 82% and O p 13%) | 0.0163, 0.0033, 0.3585 | 0.0046 | 0.0009 | 0.1021 | allowed |
| 1.134 | 1 | V3 (V d 64% and S p 21%) | C2 (V d 84% and O p 12%) | 0.0149, 0.0180, 0.0297 | 0.0044 | 0.0054 | 0.0088 | weak |
| 1.145 | 1 | V6 (V d 70% and S p 16%) | C1 (V d 81% and O p 16%) | 0.0005, 0.0254, 0.2408 | 0.0002 | 0.0076 | 0.0724 | allowed |
| 1.180 | 1 | V1 (V d 64% and S p 24%) | C5 (V d 83% and O p 13%) | 0.0124, 0.0002, 0.1079 | 0.0038 | 0.0001 | 0.0334 | weak |

At (0, 0.5, 0.5):

| ΔE (eV) | Spin | From | To | r² along x, y, z (Å²) | f along x | f along y | f along z | Kind |
| --- | --- | --- | --- | --- | --- | --- | --- | --- |
| 0.573 | 1 | V1 (V d 60% and S p 29%) | C1 (V d 82% and O p 16%) | 0.0943, 0.3593, 0.0049 | 0.0142 | 0.0541 | 0.0007 | allowed |
| 0.799 | 1 | V1 (V d 60% and S p 29%) | C2 (V d 84% and O p 12%) | 0.0030, 0.0002, 0.5288 | 0.0006 | 0.0000 | 0.1109 | allowed |
| 0.845 | 1 | V2 (V d 75% and O p 15%) | C1 (V d 82% and O p 16%) | 0.0362, 0.0219, 0.2076 | 0.0080 | 0.0049 | 0.0461 | weak |
| 0.903 | 1 | V3 (V d 63% and S p 23%) | C1 (V d 82% and O p 16%) | 0.0026, 0.0054, 0.3013 | 0.0006 | 0.0013 | 0.0714 | allowed |
| 0.956 | 1 | V4 (V d 76% and O p 17%) | C1 (V d 82% and O p 16%) | 0.0191, 0.0110, 0.0183 | 0.0048 | 0.0028 | 0.0046 | weak |
| 0.984 | 1 | V1 (V d 60% and S p 29%) | C3 (V d 85% and O p 11%) | 0.0041, 0.0001, 0.1023 | 0.0010 | 0.0000 | 0.0264 | weak |
| 1.006 | 1 | V5 (V d 59%, S p 26% and O p 10%) | C1 (V d 82% and O p 16%) | 0.0052, 0.0217, 0.0005 | 0.0014 | 0.0057 | 0.0001 | weak |
| 1.023 | 1 | V1 (V d 60% and S p 29%) | C4 (V d 82% and O p 12%) | 0.0115, 0.0002, 0.5416 | 0.0031 | 0.0001 | 0.1454 | allowed |
| 1.071 | 1 | V2 (V d 75% and O p 15%) | C2 (V d 84% and O p 12%) | 0.0152, 0.0055, 0.0000 | 0.0043 | 0.0015 | 0.0000 | weak |
| 1.120 | 1 | V1 (V d 60% and S p 29%) | C5 (V d 83% and O p 13%) | 0.0390, 0.0105, 0.1935 | 0.0115 | 0.0031 | 0.0569 | allowed |
| 1.128 | 1 | V3 (V d 63% and S p 23%) | C2 (V d 84% and O p 12%) | 0.0137, 0.0195, 0.0505 | 0.0041 | 0.0058 | 0.0150 | weak |
| 1.139 | 1 | V6 (V d 70% and S p 16%) | C1 (V d 82% and O p 16%) | 0.0001, 0.0256, 0.2322 | 0.0000 | 0.0076 | 0.0694 | allowed |

At Γ:

| ΔE (eV) | Spin | From | To | r² along x, y, z (Å²) | f along x | f along y | f along z | Kind |
| --- | --- | --- | --- | --- | --- | --- | --- | --- |
| 0.642 | 1 | V1 (V d 63% and S p 25%) | C1 (V d 82% and O p 15%) | 0.0218, 0.0305, 0.0420 | 0.0037 | 0.0051 | 0.0071 | weak |
| 0.848 | 1 | V2 (V d 67%, S p 18% and O p 11%) | C1 (V d 82% and O p 15%) | 0.0479, 0.0618, 0.0075 | 0.0107 | 0.0138 | 0.0017 | weak |
| 0.878 | 1 | V1 (V d 63% and S p 25%) | C2 (V d 84% and O p 13%) | 0.0198, 0.0124, 0.1050 | 0.0046 | 0.0029 | 0.0242 | weak |
| 0.894 | 1 | V3 (V d 73% and O p 14%) | C1 (V d 82% and O p 15%) | 0.0022, 0.0160, 0.0106 | 0.0005 | 0.0038 | 0.0025 | weak |
| 0.917 | 1 | V4 (V d 59%, S p 21% and O p 16%) | C1 (V d 82% and O p 15%) | 0.0755, 0.0115, 0.0337 | 0.0182 | 0.0028 | 0.0081 | weak |
| 1.048 | 1 | V1 (V d 63% and S p 25%) | C3 (V d 84% and O p 12%) | 0.0000, 0.0007, 0.3097 | 0.0000 | 0.0002 | 0.0852 | allowed |
| 1.084 | 1 | V2 (V d 67%, S p 18% and O p 11%) | C2 (V d 84% and O p 13%) | 0.0081, 0.0329, 0.0004 | 0.0023 | 0.0094 | 0.0001 | weak |
| 1.097 | 1 | V5 (V d 62%, S p 22% and O p 11%) | C1 (V d 82% and O p 15%) | 0.0041, 0.0061, 0.0934 | 0.0012 | 0.0018 | 0.0269 | weak |
| 1.108 | 1 | V1 (V d 63% and S p 25%) | C4 (V d 83% and O p 12%) | 0.0133, 0.0176, 0.4654 | 0.0039 | 0.0051 | 0.1353 | allowed |
| 1.130 | 1 | V3 (V d 73% and O p 14%) | C2 (V d 84% and O p 13%) | 0.0035, 0.0034, 0.0003 | 0.0010 | 0.0010 | 0.0001 | weak |
| 1.153 | 1 | V4 (V d 59%, S p 21% and O p 16%) | C2 (V d 84% and O p 13%) | 0.0154, 0.0030, 0.0163 | 0.0047 | 0.0009 | 0.0049 | weak |
| 1.158 | 1 | V6 (V d 71%, S p 14% and O p 12%) | C1 (V d 82% and O p 15%) | 0.0468, 0.0118, 0.0170 | 0.0142 | 0.0036 | 0.0052 | weak |

The lowest transition, at (0, 0.5, 0.5), goes from V d 60% and S p 29% to V d 82% and O p 16%. It is allowed, with f = 0.054 along y.

#### The spectrum

These are rows of VASP's imaginary part, every 0.1 eV and then every 0.5, on the 4×3×2 mesh, from just under the gap, before any shift.

```
  frequency dependent IMAGINARY DIELECTRIC FUNCTION (independent particle, no local field effects) density-density
     E(ev)      X         Y         Z
    0.300000    0.000004    0.000004    0.000007
    0.400000    0.000147    0.000454    0.000167
    0.500000    0.006666    0.020875    0.006869
    0.600000    0.047466    0.150977    0.051041
    0.700000    0.086344    0.237612    0.231280
    0.800000    0.171069    0.233806    0.859471
    0.900000    0.307502    0.277543    1.582915
    1.000000    0.396496    0.312446    2.366928
    1.100000    0.403408    0.406697    2.537590
    1.200000    0.469239    0.657707    2.876315
    1.300000    0.559294    1.011184    4.003370
    1.400000    0.657766    2.119678    5.014397
    1.500000    0.689963    3.164447    6.148506
    1.600000    0.691610    3.031887    5.831829
    1.700000    0.887370    3.000162    7.481090
    1.800000    1.154188    3.458553    9.743131
    1.900000    1.453361    3.252970    9.389049
    2.000000    1.603097    2.838186    8.378892
    2.100000    1.549607    2.510104    7.838196
    2.200000    1.535094    2.330294    6.456748
    2.300000    1.586568    2.170256    5.439569
    2.400000    1.800698    2.162301    4.178916
    2.500000    2.112053    2.388442    3.615630
    2.600000    2.568370    2.689741    3.511042
    2.700000    3.025724    3.070321    3.470948
    2.800000    3.108344    3.132534    3.117641
    2.900000    3.279268    3.241847    2.627300
    3.000000    3.075259    2.844449    2.039904
    3.100000    3.487454    2.826100    2.167937
    3.200000    3.796236    2.811189    2.607759
    3.300000    4.137898    3.100067    2.871277
    3.400000    3.908905    3.149463    2.896795
    3.500000    3.108098    2.759996    2.667214
    3.600000    2.500668    2.676487    2.760599
    3.700000    2.215261    2.796142    3.044839
    3.800000    2.270673    2.986527    3.316800
    3.900000    2.745117    3.610932    3.548177
    4.000000    3.266453    4.023665    3.750479
    4.100000    3.378623    4.050926    3.810758
    4.200000    3.266637    4.288036    3.867213
    4.300000    3.091983    4.369439    3.717732
    4.400000    2.938488    4.222982    3.527146
    4.500000    2.644488    3.967024    3.416733
    4.600000    2.317850    3.817643    3.476536
    4.700000    2.323629    3.702399    3.633502
    4.800000    2.473709    3.665848    3.729694
    4.900000    2.514288    3.594676    3.668642
    5.000000    2.566179    3.560679    3.673105
    5.100000    2.567242    3.303239    3.627504
    5.200000    2.611786    3.110252    3.491013
    5.300000    2.689819    2.916831    3.473882
    5.400000    2.825075    2.818792    3.584941
    5.500000    2.828675    2.708905    3.597928
    5.600000    2.824628    2.662743    3.505758
    5.700000    2.874713    2.633455    3.256837
    5.800000    2.956571    2.642581    3.185087
    5.900000    3.096356    2.626647    3.231693
    6.000000    3.207367    2.607840    3.270670
    6.100000    3.253467    2.640688    3.290171
    6.200000    3.281771    2.709458    3.278399
    6.300000    3.282988    2.766129    3.323593
    6.400000    3.369994    2.818434    3.467644
    6.500000    3.580444    2.793054    3.494938
    6.600000    3.623693    2.801874    3.573884
    6.700000    3.575111    2.855082    3.731683
    6.800000    3.731841    3.062063    3.864814
    6.900000    3.894811    3.070198    3.730616
    7.000000    3.926950    3.118549    3.661619
    7.100000    3.976012    3.135962    3.812383
    7.200000    4.042625    3.098515    4.007577
    7.300000    4.232157    3.105538    4.039557
    7.400000    4.268374    3.045653    4.071769
    7.500000    4.135331    2.998789    4.185173
    7.600000    4.119347    2.853710    4.174152
    7.700000    4.082661    2.627449    4.161658
    7.800000    3.948667    2.525733    4.191033
    7.900000    3.784844    2.547027    4.250935
    8.000000    3.897675    2.532603    4.501703
    8.100000    4.057624    2.461758    4.634093
    8.200000    4.115681    2.450109    4.557952
    8.300000    4.119605    2.477342    4.516369
    8.400000    4.104714    2.412139    4.525334
    8.500000    4.182741    2.306895    4.622481
    8.600000    4.139530    2.224522    4.724921
    8.700000    4.170957    2.197356    4.728695
    8.800000    4.274280    2.200386    4.621838
    8.900000    4.278791    2.208061    4.675519
    9.000000    4.211259    2.203790    4.738109
    9.100000    4.202295    2.148760    4.624480
    9.200000    4.084377    2.079808    4.474536
    9.300000    3.941945    2.076166    4.389076
    9.400000    3.996163    2.150193    4.368998
    9.500000    3.950819    2.270150    4.370832
    9.600000    3.989835    2.338146    4.443898
    9.700000    3.966260    2.316546    4.268330
    9.800000    3.673989    2.222762    3.974199
    9.900000    3.522969    2.250088    3.752421
   10.000000    3.506381    2.417865    3.604372
   10.100000    3.412655    2.379951    3.447275
   10.200000    3.360648    2.310056    3.315242
   10.300000    3.262796    2.436448    3.214787
   10.400000    3.211805    2.517383    3.109258
   10.500000    3.219400    2.515985    2.945292
   11.000000    2.957682    2.919272    2.856407
   11.500000    2.423923    2.906017    2.120042
   12.000000    2.496340    3.325524    1.814787
   12.500000    2.241431    2.894860    1.550137
   13.000000    1.866353    2.551637    1.392662
   13.500000    1.677314    2.135324    1.312624
   14.000000    1.486630    1.846551    1.291166
   14.500000    1.363292    1.663681    1.239599
   15.000000    1.336963    1.531619    1.239109
   15.500000    1.317947    1.527824    1.301492
   16.000000    1.381736    1.430422    1.206813
   16.500000    1.402628    1.215941    1.239321
   17.000000    1.415446    1.299794    1.292402
   17.500000    1.462229    1.109608    1.410698
   18.000000    1.485823    1.124112    1.390973
   18.500000    1.486011    1.046460    1.292220
   19.000000    1.426502    1.144898    1.285973
   19.500000    1.418213    1.111185    1.289332
   20.000000    1.428119    1.093980    1.240697
   20.500000    1.437334    1.219517    1.231576
   21.000000    1.268408    1.063377    1.121558
   21.500000    1.288452    0.975324    1.080725
   22.000000    1.064694    0.993796    1.051227
   22.500000    0.963260    0.938415    0.991535
```

Every transition under 30 eV was moved up by the 0.715 eV that brings the gap to HSE06's, with its dipole kept, and ε₁ was found again. That takes the mean static permittivity from 6.71 to 5.74, with principal values from 4.40 to 7.45.

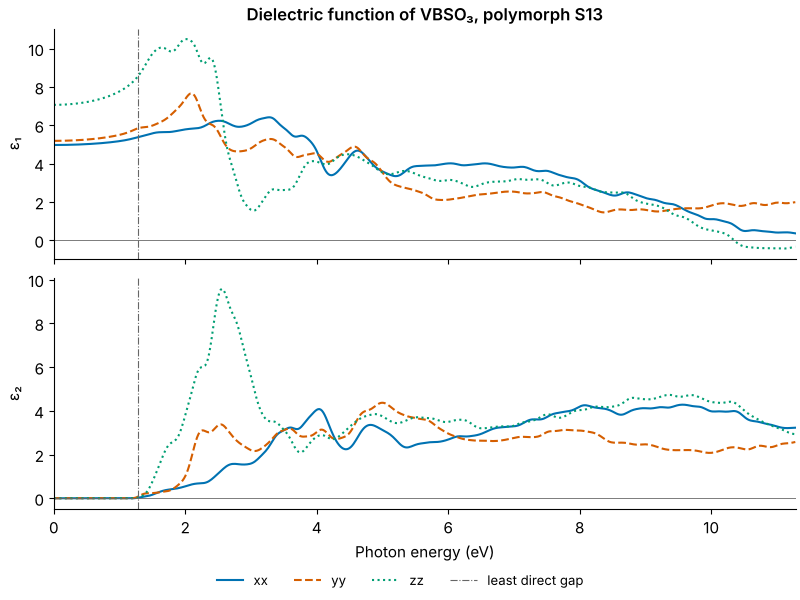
The real (top) and imaginary (bottom) diagonal parts of the dielectric tensor from independent transitions in r²SCAN+rVV10+U, moved up by 0.71 eV to HSE06's gap, smoothed by 0.05 eV.

The table gives the tensor that results, in the axes above, each value as a mean over 0.02 eV. The complex index is n + ik = √ε, the absorption coefficient is α = 4πk/λ, and the reflectance face on is |(√ε − 1)/(√ε + 1)|². In the table n, k and α are those of the mean of the tensor's diagonal, and R is the mean over its three principal polarisations.

| Energy (eV) | ε₁ xx | ε₁ yy | ε₁ zz | ε₁ xy | ε₁ xz | ε₁ yz | ε₂ xx | ε₂ yy | ε₂ zz | ε₂ xy | ε₂ xz | ε₂ yz | n | k | α (1/µm) | R (%) |
| --- | --- | --- | --- | --- | --- | --- | --- | --- | --- | --- | --- | --- | --- | --- | --- | --- |
| 0.0 | 4.97 | 5.18 | 7.06 | -0.63 | 0.28 | -0.79 | 0.00 | 0.00 | 0.00 | 0.00 | 0.00 | 0.00 | 2.396 | 0.000 | 0.00 | 16.6 |
| 0.3 | 4.98 | 5.21 | 7.11 | -0.63 | 0.29 | -0.80 | 0.00 | 0.00 | 0.00 | 0.00 | 0.00 | 0.00 | 2.402 | 0.000 | 0.00 | 16.7 |
| 0.4 | 5.00 | 5.23 | 7.15 | -0.64 | 0.29 | -0.81 | 0.00 | 0.00 | 0.00 | 0.00 | 0.00 | 0.00 | 2.407 | 0.000 | 0.00 | 16.8 |
| 0.5 | 5.01 | 5.25 | 7.21 | -0.65 | 0.30 | -0.83 | 0.00 | 0.00 | 0.00 | 0.00 | 0.00 | 0.00 | 2.413 | 0.000 | 0.00 | 16.8 |
| 0.6 | 5.03 | 5.28 | 7.28 | -0.66 | 0.30 | -0.84 | 0.00 | 0.00 | 0.00 | 0.00 | 0.00 | 0.00 | 2.422 | 0.000 | 0.00 | 16.9 |
| 0.7 | 5.06 | 5.32 | 7.36 | -0.67 | 0.31 | -0.87 | 0.00 | 0.00 | 0.00 | 0.00 | 0.00 | 0.00 | 2.432 | 0.000 | 0.00 | 17.1 |
| 0.8 | 5.09 | 5.37 | 7.47 | -0.68 | 0.32 | -0.89 | 0.00 | 0.00 | 0.00 | 0.00 | 0.00 | 0.00 | 2.444 | 0.000 | 0.00 | 17.2 |
| 0.9 | 5.13 | 5.42 | 7.60 | -0.70 | 0.34 | -0.92 | 0.00 | 0.00 | 0.00 | 0.00 | 0.00 | 0.00 | 2.460 | 0.000 | 0.00 | 17.4 |
| 1.0 | 5.17 | 5.50 | 7.76 | -0.72 | 0.35 | -0.96 | 0.00 | 0.00 | 0.00 | 0.00 | 0.00 | 0.00 | 2.478 | 0.000 | 0.00 | 17.7 |
| 1.1 | 5.23 | 5.59 | 7.97 | -0.75 | 0.37 | -1.00 | 0.00 | 0.00 | 0.00 | 0.00 | 0.00 | 0.00 | 2.502 | 0.000 | 0.00 | 18.0 |
| 1.2 | 5.30 | 5.72 | 8.24 | -0.80 | 0.39 | -1.04 | 0.00 | 0.00 | 0.00 | 0.00 | 0.00 | 0.00 | 2.534 | 0.000 | 0.00 | 18.4 |
| 1.3 | 5.39 | 5.88 | 8.62 | -0.86 | 0.41 | -1.10 | 0.04 | 0.13 | 0.04 | -0.06 | -0.03 | 0.05 | 2.575 | 0.014 | 0.18 | 18.9 |
| 1.4 | 5.47 | 5.89 | 9.17 | -0.85 | 0.50 | -1.24 | 0.08 | 0.24 | 0.19 | -0.11 | -0.05 | 0.10 | 2.617 | 0.032 | 0.46 | 19.4 |
| 1.5 | 5.58 | 5.97 | 9.77 | -0.86 | 0.60 | -1.45 | 0.15 | 0.23 | 0.74 | -0.11 | 0.01 | 0.09 | 2.667 | 0.070 | 1.07 | 19.9 |
| 1.6 | 5.64 | 6.13 | 10.05 | -0.87 | 0.63 | -1.69 | 0.29 | 0.27 | 1.46 | -0.13 | 0.09 | -0.01 | 2.700 | 0.125 | 2.02 | 20.4 |
| 1.7 | 5.64 | 6.29 | 10.04 | -0.91 | 0.66 | -1.89 | 0.38 | 0.31 | 2.28 | -0.09 | 0.06 | -0.20 | 2.712 | 0.182 | 3.14 | 20.6 |
| 1.8 | 5.65 | 6.60 | 9.75 | -1.06 | 0.91 | -2.07 | 0.41 | 0.38 | 2.58 | -0.12 | 0.16 | -0.35 | 2.716 | 0.207 | 3.77 | 20.7 |
| 1.9 | 5.72 | 6.91 | 10.18 | -1.11 | 0.91 | -2.35 | 0.46 | 0.62 | 2.75 | -0.28 | 0.51 | -0.60 | 2.768 | 0.231 | 4.45 | 21.3 |
| 2.0 | 5.79 | 7.36 | 10.56 | -1.07 | 0.66 | -2.68 | 0.54 | 0.92 | 3.82 | -0.34 | 0.65 | -0.96 | 2.828 | 0.312 | 6.32 | 22.2 |
| 2.1 | 5.82 | 7.81 | 10.45 | -1.13 | 0.57 | -3.10 | 0.64 | 1.90 | 4.82 | -0.36 | 0.47 | -1.80 | 2.865 | 0.428 | 9.11 | 22.8 |
| 2.2 | 5.84 | 7.14 | 9.65 | -1.21 | 0.80 | -2.54 | 0.68 | 3.09 | 6.09 | -0.48 | 0.45 | -3.07 | 2.809 | 0.586 | 13.06 | 23.0 |
| 2.3 | 5.96 | 6.18 | 9.06 | -1.27 | 1.06 | -1.68 | 0.69 | 3.08 | 5.84 | -0.60 | 0.62 | -3.16 | 2.723 | 0.588 | 13.72 | 22.4 |
| 2.4 | 6.18 | 6.07 | 9.81 | -1.34 | 1.25 | -1.63 | 0.85 | 2.98 | 7.14 | -0.84 | 1.24 | -3.62 | 2.789 | 0.656 | 15.95 | 23.4 |
| 2.5 | 6.24 | 5.72 | 8.16 | -1.21 | 0.76 | -0.59 | 1.13 | 3.41 | 9.51 | -1.12 | 1.87 | -4.57 | 2.728 | 0.858 | 21.74 | 24.8 |
| 2.6 | 6.21 | 4.97 | 5.30 | -0.93 | 0.02 | 1.05 | 1.42 | 3.32 | 9.58 | -1.33 | 2.06 | -4.34 | 2.526 | 0.945 | 24.90 | 25.3 |
| 2.7 | 6.01 | 4.67 | 4.00 | -0.57 | -0.59 | 1.78 | 1.58 | 2.88 | 8.46 | -1.26 | 1.69 | -3.31 | 2.389 | 0.901 | 24.67 | 24.9 |
| 2.8 | 5.90 | 4.62 | 2.78 | -0.45 | -0.77 | 2.02 | 1.56 | 2.57 | 8.02 | -1.01 | 1.29 | -2.67 | 2.284 | 0.887 | 25.17 | 24.7 |
| 2.9 | 5.95 | 4.66 | 1.92 | -0.56 | -0.77 | 2.13 | 1.54 | 2.38 | 6.63 | -0.84 | 1.04 | -2.14 | 2.195 | 0.800 | 23.53 | 23.9 |
| 3.0 | 6.08 | 4.77 | 1.51 | -0.73 | -0.86 | 2.39 | 1.57 | 2.17 | 5.62 | -0.83 | 0.91 | -1.62 | 2.155 | 0.724 | 22.01 | 23.6 |
| 3.1 | 6.30 | 5.05 | 1.62 | -0.91 | -0.91 | 2.18 | 1.77 | 2.16 | 4.32 | -0.98 | 0.65 | -0.82 | 2.173 | 0.632 | 19.86 | 21.9 |
| 3.2 | 6.36 | 5.24 | 2.17 | -0.93 | -0.82 | 1.64 | 2.08 | 2.37 | 3.66 | -1.24 | 0.47 | -0.64 | 2.227 | 0.607 | 19.68 | 20.2 |
| 3.3 | 6.46 | 5.31 | 2.68 | -0.93 | -0.74 | 1.48 | 2.46 | 2.61 | 3.48 | -1.47 | 0.38 | -0.76 | 2.282 | 0.625 | 20.90 | 20.0 |
| 3.4 | 6.17 | 5.16 | 2.61 | -0.73 | -0.73 | 1.57 | 2.98 | 3.01 | 3.50 | -1.91 | 0.34 | -0.79 | 2.266 | 0.699 | 24.07 | 20.5 |
| 3.5 | 5.86 | 4.89 | 2.64 | -0.31 | -0.69 | 1.69 | 3.09 | 3.10 | 3.12 | -2.06 | 0.24 | -0.66 | 2.225 | 0.697 | 24.73 | 20.0 |
| 3.6 | 5.53 | 4.58 | 2.60 | 0.21 | -0.74 | 1.81 | 3.30 | 3.26 | 2.75 | -2.14 | 0.22 | -0.48 | 2.178 | 0.713 | 26.02 | 19.8 |
| 3.7 | 5.36 | 4.27 | 3.04 | 0.61 | -0.76 | 1.87 | 3.08 | 2.91 | 2.09 | -1.66 | -0.05 | -0.10 | 2.149 | 0.627 | 23.51 | 18.1 |
| 3.8 | 5.50 | 4.46 | 3.84 | 0.48 | -0.46 | 1.59 | 3.40 | 2.81 | 2.12 | -1.44 | -0.26 | 0.23 | 2.233 | 0.621 | 23.91 | 17.9 |
| 3.9 | 5.19 | 4.47 | 4.15 | 0.50 | -0.12 | 1.31 | 3.75 | 2.82 | 2.56 | -1.41 | -0.14 | 0.20 | 2.249 | 0.676 | 26.74 | 18.6 |
| 4.0 | 4.72 | 4.58 | 4.12 | 0.56 | 0.00 | 1.28 | 4.10 | 3.04 | 2.84 | -1.52 | 0.13 | 0.15 | 2.241 | 0.742 | 30.06 | 19.3 |
| 4.1 | 3.79 | 4.19 | 3.95 | 0.99 | -0.11 | 1.32 | 4.02 | 3.19 | 2.92 | -1.54 | 0.40 | 0.21 | 2.144 | 0.788 | 32.73 | 19.3 |
| 4.2 | 3.33 | 4.04 | 3.97 | 1.29 | -0.35 | 1.31 | 3.22 | 2.81 | 2.70 | -1.14 | 0.47 | 0.31 | 2.068 | 0.704 | 29.95 | 18.1 |
| 4.3 | 3.49 | 4.34 | 4.31 | 1.32 | -0.59 | 1.29 | 2.57 | 2.67 | 2.72 | -0.70 | 0.31 | 0.45 | 2.108 | 0.629 | 27.43 | 17.4 |
| 4.4 | 3.90 | 4.52 | 4.47 | 1.10 | -0.50 | 1.15 | 2.23 | 2.78 | 2.99 | -0.37 | 0.03 | 0.52 | 2.163 | 0.617 | 27.51 | 17.0 |
| 4.5 | 4.39 | 4.80 | 4.50 | 0.86 | -0.29 | 1.21 | 2.25 | 2.93 | 3.27 | -0.29 | 0.02 | 0.47 | 2.228 | 0.632 | 28.85 | 17.7 |
| 4.6 | 4.73 | 4.94 | 4.39 | 0.72 | -0.17 | 1.36 | 2.66 | 3.52 | 3.52 | -0.33 | 0.17 | 0.70 | 2.279 | 0.710 | 33.08 | 19.1 |
| 4.7 | 4.58 | 4.51 | 4.21 | 0.75 | -0.30 | 1.31 | 3.19 | 3.98 | 3.73 | -0.42 | 0.35 | 0.99 | 2.254 | 0.806 | 38.39 | 19.8 |
| 4.8 | 4.15 | 4.20 | 4.01 | 0.91 | -0.45 | 1.18 | 3.39 | 4.01 | 3.79 | -0.27 | 0.25 | 1.28 | 2.200 | 0.848 | 41.27 | 19.7 |
| 4.9 | 3.78 | 4.01 | 3.75 | 0.79 | -0.41 | 0.92 | 3.30 | 4.25 | 3.88 | 0.00 | 0.16 | 1.58 | 2.152 | 0.885 | 43.94 | 19.4 |
| 5.0 | 3.58 | 3.53 | 3.52 | 0.59 | -0.37 | 0.50 | 3.12 | 4.41 | 3.75 | 0.06 | 0.17 | 1.72 | 2.087 | 0.901 | 45.67 | 18.9 |
| 5.1 | 3.43 | 3.08 | 3.42 | 0.44 | -0.35 | 0.11 | 2.96 | 4.25 | 3.56 | 0.05 | 0.21 | 1.66 | 2.024 | 0.887 | 45.84 | 18.4 |
| 5.2 | 3.31 | 2.86 | 3.51 | 0.37 | -0.41 | -0.13 | 2.69 | 3.98 | 3.42 | -0.02 | 0.27 | 1.50 | 1.986 | 0.847 | 44.66 | 17.8 |
| 5.3 | 3.45 | 2.77 | 3.62 | 0.34 | -0.51 | -0.32 | 2.36 | 3.84 | 3.47 | -0.01 | 0.26 | 1.44 | 1.985 | 0.811 | 43.57 | 17.5 |
| 5.4 | 3.76 | 2.69 | 3.61 | 0.27 | -0.62 | -0.53 | 2.31 | 3.72 | 3.61 | 0.00 | 0.17 | 1.24 | 2.000 | 0.803 | 43.98 | 17.8 |
| 5.5 | 3.88 | 2.59 | 3.47 | 0.17 | -0.61 | -0.57 | 2.46 | 3.68 | 3.72 | -0.03 | -0.03 | 1.11 | 1.997 | 0.822 | 45.83 | 18.0 |
| 5.6 | 3.88 | 2.49 | 3.32 | 0.12 | -0.41 | -0.65 | 2.51 | 3.61 | 3.68 | -0.13 | -0.11 | 1.06 | 1.977 | 0.826 | 46.88 | 17.9 |
| 5.7 | 3.90 | 2.29 | 3.25 | 0.12 | -0.29 | -0.90 | 2.56 | 3.58 | 3.67 | -0.23 | 0.04 | 1.02 | 1.961 | 0.835 | 48.22 | 18.3 |
| 5.8 | 3.90 | 2.11 | 3.12 | 0.20 | -0.38 | -1.07 | 2.56 | 3.33 | 3.62 | -0.29 | 0.16 | 0.70 | 1.928 | 0.823 | 48.37 | 18.1 |
| 5.9 | 3.97 | 2.10 | 3.08 | 0.25 | -0.49 | -1.04 | 2.60 | 3.13 | 3.51 | -0.26 | 0.12 | 0.51 | 1.921 | 0.801 | 47.91 | 17.6 |
| 6.0 | 4.01 | 2.11 | 3.16 | 0.23 | -0.50 | -1.07 | 2.68 | 2.95 | 3.47 | -0.23 | 0.02 | 0.31 | 1.927 | 0.787 | 47.86 | 17.3 |
| 6.1 | 4.01 | 2.16 | 3.12 | 0.23 | -0.45 | -1.03 | 2.81 | 2.83 | 3.58 | -0.28 | -0.04 | 0.13 | 1.931 | 0.796 | 49.20 | 17.2 |
| 6.2 | 3.90 | 2.21 | 3.00 | 0.30 | -0.35 | -0.97 | 2.85 | 2.73 | 3.60 | -0.29 | -0.06 | -0.09 | 1.916 | 0.798 | 50.13 | 16.8 |
| 6.3 | 3.93 | 2.29 | 2.81 | 0.33 | -0.24 | -0.79 | 2.82 | 2.67 | 3.54 | -0.22 | 0.05 | -0.21 | 1.906 | 0.789 | 50.38 | 16.5 |
| 6.4 | 3.95 | 2.34 | 2.77 | 0.26 | -0.31 | -0.66 | 2.87 | 2.64 | 3.29 | -0.20 | 0.21 | -0.25 | 1.901 | 0.771 | 50.01 | 16.0 |
| 6.5 | 4.01 | 2.40 | 2.92 | 0.27 | -0.44 | -0.55 | 2.93 | 2.64 | 3.18 | -0.27 | 0.21 | -0.25 | 1.920 | 0.760 | 50.04 | 16.0 |
| 6.6 | 4.01 | 2.41 | 3.02 | 0.33 | -0.50 | -0.46 | 3.07 | 2.63 | 3.22 | -0.26 | 0.21 | -0.25 | 1.934 | 0.769 | 51.42 | 16.2 |
| 6.7 | 3.93 | 2.46 | 3.05 | 0.36 | -0.58 | -0.42 | 3.20 | 2.61 | 3.26 | -0.25 | 0.11 | -0.18 | 1.939 | 0.780 | 52.98 | 16.4 |
| 6.8 | 3.84 | 2.51 | 3.07 | 0.40 | -0.48 | -0.49 | 3.24 | 2.64 | 3.29 | -0.22 | 0.05 | -0.21 | 1.939 | 0.788 | 54.33 | 16.4 |
| 6.9 | 3.80 | 2.54 | 3.07 | 0.43 | -0.42 | -0.41 | 3.27 | 2.69 | 3.28 | -0.18 | 0.17 | -0.34 | 1.941 | 0.793 | 55.48 | 16.5 |
| 7.0 | 3.78 | 2.54 | 3.18 | 0.42 | -0.54 | -0.30 | 3.28 | 2.76 | 3.30 | -0.11 | 0.31 | -0.34 | 1.951 | 0.798 | 56.61 | 16.7 |
| 7.1 | 3.84 | 2.48 | 3.19 | 0.39 | -0.73 | -0.20 | 3.35 | 2.82 | 3.46 | -0.12 | 0.31 | -0.32 | 1.960 | 0.819 | 58.97 | 17.2 |
| 7.2 | 3.80 | 2.43 | 3.14 | 0.46 | -0.88 | -0.13 | 3.55 | 2.79 | 3.49 | -0.09 | 0.21 | -0.24 | 1.957 | 0.838 | 61.14 | 17.5 |
| 7.3 | 3.63 | 2.45 | 3.17 | 0.46 | -0.94 | -0.11 | 3.62 | 2.79 | 3.55 | 0.04 | 0.06 | -0.17 | 1.951 | 0.852 | 63.00 | 17.6 |
| 7.4 | 3.59 | 2.52 | 3.19 | 0.35 | -0.89 | -0.15 | 3.59 | 2.83 | 3.70 | 0.07 | -0.03 | -0.12 | 1.960 | 0.861 | 64.54 | 17.7 |
| 7.5 | 3.65 | 2.48 | 3.01 | 0.36 | -0.91 | -0.15 | 3.70 | 3.05 | 3.87 | 0.04 | 0.00 | -0.12 | 1.964 | 0.902 | 68.54 | 18.5 |
| 7.6 | 3.51 | 2.30 | 2.81 | 0.33 | -1.03 | -0.13 | 3.88 | 3.07 | 3.76 | 0.13 | -0.07 | -0.08 | 1.931 | 0.924 | 71.18 | 18.6 |
| 7.7 | 3.40 | 2.24 | 2.92 | 0.24 | -1.06 | -0.17 | 3.91 | 3.10 | 3.65 | 0.09 | -0.19 | -0.03 | 1.925 | 0.923 | 72.06 | 18.5 |
| 7.8 | 3.28 | 2.09 | 3.03 | 0.31 | -1.09 | -0.22 | 3.97 | 3.14 | 3.78 | 0.04 | -0.25 | -0.05 | 1.922 | 0.944 | 74.66 | 18.8 |
| 7.9 | 3.25 | 1.99 | 2.96 | 0.32 | -1.14 | -0.21 | 4.02 | 3.10 | 3.99 | 0.18 | -0.40 | -0.07 | 1.915 | 0.966 | 77.38 | 19.1 |
| 8.0 | 3.13 | 1.89 | 2.81 | 0.20 | -1.11 | -0.20 | 4.21 | 3.10 | 4.03 | 0.23 | -0.54 | -0.05 | 1.898 | 0.996 | 80.76 | 19.4 |
| 8.1 | 2.84 | 1.75 | 2.79 | 0.13 | -1.05 | -0.25 | 4.28 | 3.06 | 4.05 | 0.20 | -0.63 | -0.01 | 1.869 | 1.015 | 83.37 | 19.4 |
| 8.2 | 2.66 | 1.64 | 2.70 | 0.10 | -1.03 | -0.30 | 4.16 | 3.01 | 4.19 | 0.19 | -0.67 | -0.05 | 1.842 | 1.028 | 85.46 | 19.5 |
| 8.3 | 2.58 | 1.47 | 2.53 | 0.04 | -1.04 | -0.30 | 4.13 | 2.89 | 4.19 | 0.19 | -0.78 | -0.09 | 1.806 | 1.034 | 86.95 | 19.4 |
| 8.4 | 2.44 | 1.44 | 2.50 | -0.03 | -0.99 | -0.29 | 4.09 | 2.65 | 4.15 | 0.16 | -0.90 | -0.10 | 1.780 | 1.020 | 86.85 | 18.8 |
| 8.5 | 2.32 | 1.56 | 2.48 | -0.07 | -0.92 | -0.31 | 3.98 | 2.53 | 4.19 | 0.10 | -1.00 | -0.08 | 1.771 | 1.007 | 86.74 | 18.3 |
| 8.6 | 2.36 | 1.61 | 2.49 | -0.09 | -0.86 | -0.36 | 3.80 | 2.55 | 4.24 | 0.07 | -1.05 | -0.11 | 1.773 | 0.995 | 86.71 | 18.1 |
| 8.7 | 2.52 | 1.59 | 2.49 | -0.14 | -0.85 | -0.36 | 3.87 | 2.54 | 4.46 | -0.01 | -1.15 | -0.18 | 1.794 | 1.009 | 88.97 | 18.3 |
| 8.8 | 2.45 | 1.57 | 2.20 | -0.08 | -0.77 | -0.33 | 4.04 | 2.47 | 4.63 | -0.10 | -1.29 | -0.17 | 1.778 | 1.044 | 93.11 | 18.7 |
| 8.9 | 2.34 | 1.62 | 2.01 | -0.02 | -0.65 | -0.38 | 4.10 | 2.44 | 4.55 | -0.07 | -1.42 | -0.19 | 1.759 | 1.051 | 94.82 | 18.6 |
| 9.0 | 2.19 | 1.59 | 1.91 | -0.06 | -0.42 | -0.37 | 4.13 | 2.48 | 4.52 | -0.06 | -1.51 | -0.24 | 1.741 | 1.065 | 97.16 | 18.7 |
| 9.1 | 2.14 | 1.52 | 1.86 | -0.07 | -0.24 | -0.40 | 4.09 | 2.43 | 4.53 | -0.10 | -1.44 | -0.27 | 1.726 | 1.067 | 98.38 | 18.7 |
| 9.2 | 2.06 | 1.49 | 1.79 | -0.08 | -0.17 | -0.37 | 4.18 | 2.33 | 4.61 | -0.13 | -1.42 | -0.33 | 1.716 | 1.079 | 100.66 | 18.8 |
| 9.3 | 1.91 | 1.54 | 1.64 | -0.06 | -0.08 | -0.36 | 4.15 | 2.23 | 4.71 | -0.17 | -1.37 | -0.35 | 1.698 | 1.089 | 102.64 | 18.8 |
| 9.4 | 1.91 | 1.60 | 1.39 | -0.05 | -0.06 | -0.35 | 4.16 | 2.20 | 4.74 | -0.19 | -1.41 | -0.41 | 1.685 | 1.098 | 104.57 | 18.9 |
| 9.5 | 1.78 | 1.65 | 1.26 | -0.03 | 0.09 | -0.29 | 4.27 | 2.20 | 4.62 | -0.21 | -1.46 | -0.44 | 1.670 | 1.107 | 106.60 | 19.0 |
| 9.6 | 1.58 | 1.67 | 1.20 | -0.02 | 0.22 | -0.28 | 4.29 | 2.21 | 4.67 | -0.25 | -1.40 | -0.42 | 1.656 | 1.123 | 109.29 | 19.3 |
| 9.7 | 1.42 | 1.67 | 0.98 | 0.01 | 0.29 | -0.31 | 4.21 | 2.21 | 4.74 | -0.28 | -1.35 | -0.47 | 1.630 | 1.141 | 112.15 | 19.6 |
| 9.8 | 1.32 | 1.65 | 0.73 | 0.07 | 0.37 | -0.26 | 4.20 | 2.17 | 4.65 | -0.29 | -1.36 | -0.52 | 1.598 | 1.149 | 114.14 | 19.7 |
| 9.9 | 1.11 | 1.69 | 0.58 | 0.09 | 0.51 | -0.26 | 4.12 | 2.09 | 4.51 | -0.26 | -1.31 | -0.54 | 1.561 | 1.144 | 114.81 | 19.7 |
| 10.0 | 1.10 | 1.81 | 0.53 | 0.08 | 0.57 | -0.25 | 3.95 | 2.06 | 4.39 | -0.26 | -1.21 | -0.63 | 1.549 | 1.120 | 113.49 | 19.3 |
| 10.1 | 1.08 | 1.91 | 0.44 | 0.07 | 0.63 | -0.17 | 3.98 | 2.13 | 4.37 | -0.29 | -1.15 | -0.70 | 1.553 | 1.125 | 115.20 | 19.6 |
| 10.2 | 0.97 | 1.94 | 0.38 | 0.12 | 0.60 | -0.09 | 3.95 | 2.25 | 4.36 | -0.35 | -1.08 | -0.77 | 1.547 | 1.138 | 117.65 | 20.0 |
| 10.3 | 0.90 | 1.87 | 0.16 | 0.20 | 0.64 | 0.05 | 3.98 | 2.34 | 4.44 | -0.34 | -1.16 | -0.83 | 1.532 | 1.170 | 122.14 | 20.7 |
| 10.4 | 0.65 | 1.79 | -0.18 | 0.24 | 0.80 | 0.23 | 3.99 | 2.33 | 4.30 | -0.31 | -1.16 | -0.80 | 1.479 | 1.197 | 126.23 | 21.5 |
| 10.5 | 0.45 | 1.79 | -0.34 | 0.28 | 0.94 | 0.36 | 3.72 | 2.23 | 4.01 | -0.27 | -1.07 | -0.70 | 1.416 | 1.172 | 124.74 | 21.6 |
| 10.6 | 0.53 | 1.93 | -0.37 | 0.27 | 1.00 | 0.40 | 3.53 | 2.24 | 3.79 | -0.24 | -0.94 | -0.54 | 1.406 | 1.133 | 121.69 | 21.3 |
| 10.7 | 0.51 | 1.93 | -0.40 | 0.28 | 1.06 | 0.34 | 3.52 | 2.40 | 3.63 | -0.25 | -0.87 | -0.48 | 1.403 | 1.135 | 123.05 | 21.6 |
| 10.8 | 0.46 | 1.81 | -0.42 | 0.34 | 1.11 | 0.35 | 3.42 | 2.39 | 3.47 | -0.20 | -0.73 | -0.48 | 1.374 | 1.126 | 123.24 | 21.7 |
| 10.9 | 0.44 | 1.88 | -0.42 | 0.31 | 1.09 | 0.38 | 3.38 | 2.31 | 3.34 | -0.13 | -0.65 | -0.48 | 1.362 | 1.105 | 122.11 | 21.5 |
| 11.0 | 0.39 | 1.98 | -0.42 | 0.26 | 1.14 | 0.47 | 3.28 | 2.41 | 3.22 | -0.14 | -0.59 | -0.48 | 1.359 | 1.093 | 121.87 | 21.7 |
| 11.1 | 0.41 | 1.93 | -0.44 | 0.26 | 1.18 | 0.57 | 3.21 | 2.52 | 3.12 | -0.17 | -0.46 | -0.37 | 1.351 | 1.092 | 122.86 | 22.1 |
| 11.2 | 0.41 | 1.94 | -0.41 | 0.27 | 1.15 | 0.54 | 3.21 | 2.51 | 2.96 | -0.19 | -0.34 | -0.24 | 1.344 | 1.076 | 122.18 | 22.1 |
| 11.5 | 0.20 | 1.79 | -0.46 | 0.33 | 1.19 | 0.57 | 2.88 | 2.81 | 2.77 | -0.14 | -0.14 | -0.07 | 1.300 | 1.085 | 126.44 | 23.3 |
| 12.0 | 0.09 | 1.38 | -0.64 | 0.39 | 0.96 | 0.45 | 2.60 | 2.95 | 2.28 | -0.03 | 0.26 | 0.01 | 1.205 | 1.083 | 131.78 | 24.8 |
| 12.5 | 0.37 | 1.27 | -0.44 | 0.46 | 0.71 | 0.47 | 2.45 | 3.22 | 1.94 | 0.06 | 0.36 | 0.26 | 1.218 | 1.040 | 131.82 | 23.5 |
| 13.0 | 0.04 | 0.54 | -0.25 | 0.39 | 0.50 | -0.03 | 2.38 | 3.06 | 1.72 | 0.31 | 0.49 | 0.48 | 1.118 | 1.068 | 140.73 | 23.1 |
| 13.5 | -0.08 | 0.14 | -0.08 | 0.23 | 0.22 | -0.17 | 1.87 | 2.71 | 1.41 | 0.22 | 0.43 | 0.24 | 0.997 | 1.001 | 136.99 | 21.3 |
| 14.0 | 0.08 | -0.04 | 0.11 | 0.17 | 0.13 | -0.16 | 1.74 | 2.22 | 1.36 | 0.28 | 0.44 | 0.15 | 0.954 | 0.929 | 131.82 | 19.0 |
| 14.5 | 0.11 | -0.01 | 0.27 | 0.00 | 0.02 | -0.16 | 1.59 | 2.03 | 1.30 | 0.35 | 0.31 | 0.07 | 0.939 | 0.872 | 128.15 | 16.8 |
| 15.0 | 0.24 | 0.06 | 0.32 | -0.13 | 0.00 | -0.16 | 1.41 | 1.70 | 1.25 | 0.18 | 0.17 | 0.03 | 0.915 | 0.795 | 120.91 | 14.8 |
| 15.5 | 0.37 | 0.13 | 0.41 | -0.12 | 0.05 | -0.17 | 1.35 | 1.59 | 1.25 | 0.09 | 0.11 | -0.06 | 0.931 | 0.750 | 117.79 | 13.4 |
| 16.0 | 0.51 | 0.26 | 0.55 | -0.08 | 0.06 | -0.18 | 1.28 | 1.46 | 1.25 | -0.01 | 0.11 | -0.05 | 0.958 | 0.693 | 112.41 | 11.5 |
| 16.5 | 0.62 | 0.18 | 0.49 | 0.00 | 0.14 | -0.13 | 1.33 | 1.47 | 1.26 | -0.03 | 0.13 | -0.11 | 0.961 | 0.702 | 117.47 | 11.7 |
| 17.0 | 0.60 | 0.16 | 0.55 | 0.05 | 0.14 | -0.13 | 1.45 | 1.41 | 1.23 | -0.03 | 0.19 | 0.00 | 0.967 | 0.706 | 121.59 | 11.9 |
| 17.5 | 0.56 | 0.31 | 0.59 | 0.07 | 0.06 | -0.16 | 1.43 | 1.24 | 1.28 | -0.03 | 0.30 | -0.09 | 0.973 | 0.678 | 120.26 | 10.9 |
| 18.0 | 0.59 | 0.22 | 0.63 | 0.12 | 0.01 | -0.25 | 1.40 | 1.19 | 1.33 | 0.02 | 0.25 | -0.19 | 0.968 | 0.675 | 123.24 | 11.5 |
| 18.5 | 0.54 | 0.33 | 0.49 | 0.13 | -0.09 | -0.12 | 1.50 | 1.13 | 1.47 | 0.06 | 0.21 | -0.30 | 0.972 | 0.702 | 131.71 | 11.8 |
| 19.0 | 0.48 | 0.33 | 0.37 | 0.11 | -0.10 | -0.02 | 1.48 | 1.07 | 1.33 | 0.10 | 0.18 | -0.27 | 0.934 | 0.692 | 133.26 | 11.7 |
| 19.5 | 0.38 | 0.43 | 0.39 | 0.07 | -0.13 | 0.03 | 1.50 | 1.08 | 1.30 | 0.10 | 0.10 | -0.25 | 0.937 | 0.690 | 136.40 | 11.4 |
| 20.0 | 0.36 | 0.37 | 0.40 | 0.06 | -0.10 | 0.09 | 1.44 | 1.14 | 1.29 | 0.11 | 0.08 | -0.23 | 0.928 | 0.696 | 141.02 | 11.6 |
| 20.5 | 0.30 | 0.34 | 0.27 | 0.04 | -0.08 | 0.11 | 1.42 | 1.10 | 1.30 | 0.11 | 0.02 | -0.18 | 0.899 | 0.708 | 147.10 | 12.5 |
| 21.0 | 0.22 | 0.40 | 0.24 | 0.06 | -0.04 | 0.15 | 1.40 | 1.07 | 1.21 | 0.11 | 0.07 | -0.10 | 0.881 | 0.698 | 148.55 | 12.5 |
| 21.5 | 0.05 | 0.23 | 0.16 | 0.03 | -0.08 | 0.06 | 1.34 | 1.07 | 1.18 | 0.11 | 0.02 | -0.09 | 0.823 | 0.726 | 158.29 | 14.5 |
| 22.0 | 0.04 | 0.19 | 0.14 | 0.01 | -0.06 | 0.06 | 1.20 | 1.00 | 1.08 | 0.14 | 0.01 | -0.12 | 0.782 | 0.697 | 155.52 | 14.6 |
| 22.5 | -0.12 | 0.19 | 0.12 | 0.01 | -0.02 | 0.06 | 1.11 | 0.94 | 1.05 | 0.12 | 0.02 | -0.07 | 0.741 | 0.697 | 159.06 | 15.7 |
| 23.0 | -0.06 | 0.15 | 0.09 | -0.01 | -0.04 | 0.09 | 0.98 | 0.97 | 0.98 | 0.13 | 0.00 | -0.10 | 0.720 | 0.677 | 157.87 | 15.8 |

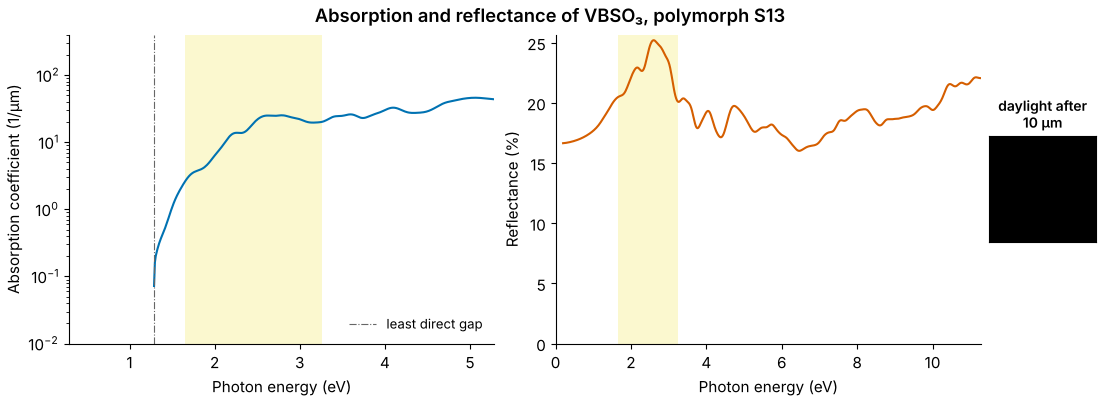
The absorption coefficient of the mean permittivity (left), and the reflectance face on as a mean over polarisations, smoothed by 0.05 eV (middle), moved up by 0.71 eV to HSE06's gap. Yellow marks the visible range. The square is the colour of daylight after 10 µm of the crystal, with no loss to reflection.

Daylight that has passed 10 µm of the crystal has the CIELAB coordinates L* 0, a* 0, b* 0, which is black. With no shift it has L* 0, a* 0, b* 0, which is black. Daylight and the eye are the CIE's standards, D65 and the observer of 1931.

These are the most prominent peaks of the mean ε₂ between bands below 11 eV, after smoothing by 0.1 eV. The shares are those of the transitions within 0.25 eV of each, by the shells on which they start and end.

| Energy (eV) | ε₂ | Largest shares |
| --- | --- | --- |
| 2.58 | 4.53 | V d → V d 36%, S p → V d 18% and V d → S p 10% |
| 4.04 | 3.23 | V d → V d 27%, O p → V d 21% and S p → V d 20% |
| 4.90 | 3.75 | O p → V d 31%, V d → V d 26% and S p → V d 19% |
| 8.12 | 3.78 | O p → V d 53% |

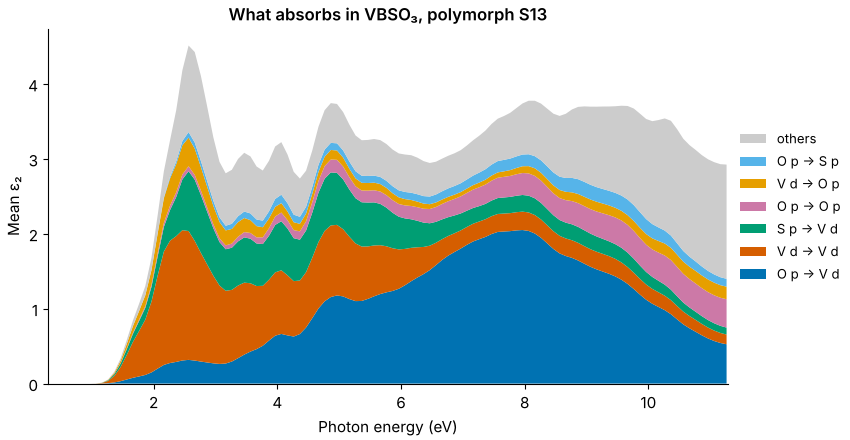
The mean ε₂, moved up by 0.71 eV to HSE06's gap, smoothed by 0.1 eV and split by the shells on which its transitions start and end. The shares are those at the coarser mesh's points, by the states' weights in the atoms' spheres.

#### Energy loss and films

A fast electron loses energy in proportion to −Im(1/ε), which peaks at a plasmon, where ε₁ passes through zero. A peak at which ε₁ stays far from zero comes from transitions between bands, and the main plasmon can lie above the range shown. Local fields, which are left out, move such peaks, and transitions above 30 eV count here only by their static part. The curve is highest near the end of its range, and isn't reliable there, since local fields can damp such a rise strongly and the calculated bands are running out.

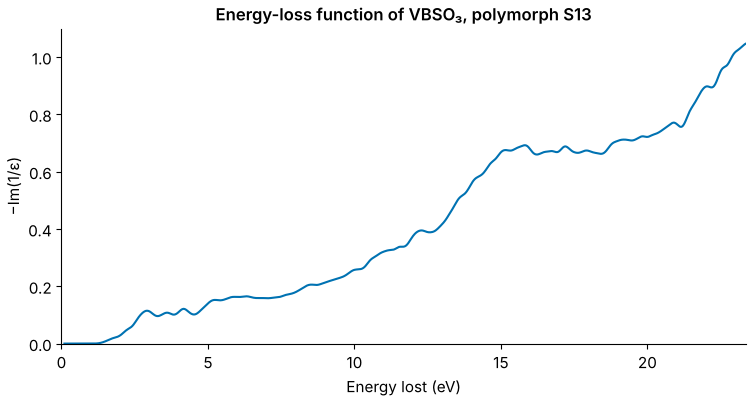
The loss function of the mean permittivity, as fast electrons would see it at small angles, moved up by 0.71 eV to HSE06's gap, smoothed by 0.1 eV.

A free-standing film of thickness d passes the share |(1 − r²) e^(iδ) / (1 − r² e^(2iδ))|² of the light, with r = (√ε − 1)/(√ε + 1) and δ = 2π √ε d/λ. The table gives it in %, for the mean permittivity.

| Wavelength (nm) | 50 nm | 200 nm | 1000 nm |
| --- | --- | --- | --- |
| 193 | 7.0 | 0.0 | 0.0 |
| 248 | 8.2 | 0.0 | 0.0 |
| 355 | 20.9 | 0.5 | 0.0 |
| 405 | 24.8 | 1.2 | 0.0 |
| 486 | 17.2 | 0.5 | 0.0 |
| 589 | 27.8 | 9.8 | 0.0 |
| 656 | 35.9 | 24.1 | 0.8 |
| 1064 | 65.9 | 97.1 | 62.5 |
| 1550 | 81.0 | 53.5 | 81.7 |
| 2500 | 91.8 | 53.3 | 95.5 |

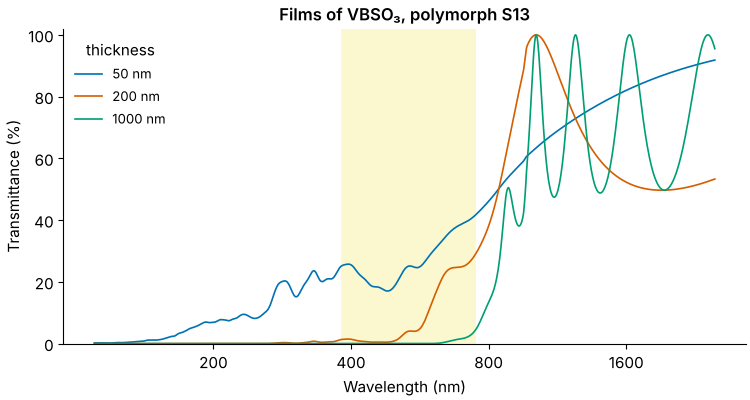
The transmittance of free-standing films of fine grains, with their interference fringes, moved up by 0.71 eV to HSE06's gap. Yellow marks the visible range.

#### Refractive index

Under the gap the principal indices are the roots of the tensor's eigenvalues, and the birefringence is the greatest less the least. The lattice's part, which lowers the index in the infrared, is left out.

| Wavelength (nm) | Least | Middle | Greatest | Mean | Birefringence |
| --- | --- | --- | --- | --- | --- |
| 1064 | 2.150 | 2.413 | 2.937 | 2.500 | 0.787 |
| 1550 | 2.119 | 2.352 | 2.811 | 2.427 | 0.692 |
| 2500 | 2.106 | 2.329 | 2.758 | 2.398 | 0.653 |
| 5000 | 2.100 | 2.320 | 2.736 | 2.385 | 0.636 |

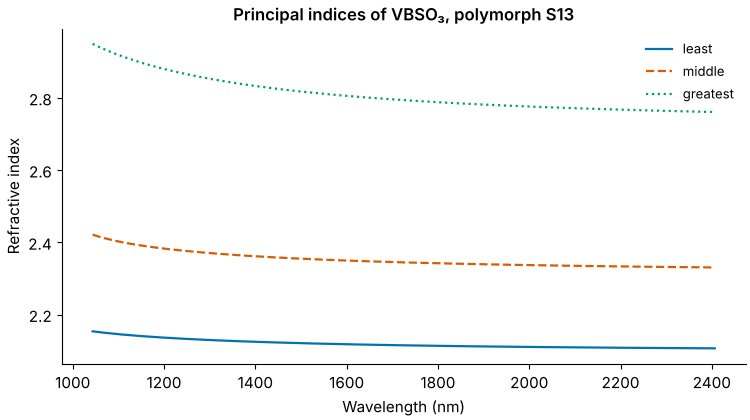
The three principal refractive indices where the crystal doesn't absorb by direct transitions, moved up by 0.71 eV to HSE06's gap. The lattice's part is left out.

Up to 0.97 eV the mean permittivity fits Sellmeier's form n² = 4.1158 + 1.6232 λ²/(λ² − 0.30504), with λ in µm, and misses by 1.8e-04 as a root mean square. From it come the group index, n − λ dn/dλ, and the dispersion of the group velocity, λ³/(2πc²) d²n/dλ². The lattice's part, which turns the dispersion negative in the infrared, is left out.

| Wavelength (nm) | Index | Group index | Dispersion (fs²/mm) |
| --- | --- | --- | --- |
| 1550 | 2.444 | 2.555 | 1074 |
| 2500 | 2.413 | 2.449 | 513 |

#### As a solar absorber

A film of thickness d with a mirror behind it absorbs the share 1 − exp(−2αd) of each energy in the standard spectrum AM1.5G (ASTM G173, 1000 W/m²), which gives its short-circuit current J. Its dark current is taken as the emission of a perfect absorber with its gap of 1.2855 eV, without spin–orbit coupling, at 300 K: J₀ = 2πq (kT)³ (x² + 2x + 2) exp(−x)/(h³c²) = 1.79e-16 mA/cm², with q the electron's charge and x the gap over kT. So a weak edge lowers the current, and isn't allowed to raise the open-circuit voltage, V = kT ln(J/J₀ + 1)/q. The efficiency is the greatest power on the diode's curve, J × V × the fill factor, over the sunlight's. All the sunlight above the gap would give 36.2 mA/cm² and 33.0%, which is Shockley and Queisser's limit. Defects, reflection and transport are left out.

| Thickness (nm) | J (mA/cm²) | Share of the light above the gap (%) | V (V) | Fill factor | Efficiency (%) |
| --- | --- | --- | --- | --- | --- |
| 50 | 15.66 | 43 | 1.009 | 0.883 | 13.9 |
| 100 | 20.93 | 58 | 1.016 | 0.884 | 18.8 |
| 200 | 25.67 | 71 | 1.021 | 0.884 | 23.2 |
| 500 | 30.63 | 85 | 1.026 | 0.884 | 27.8 |
| 1000 | 33.16 | 92 | 1.028 | 0.885 | 30.1 |
| 2000 | 34.84 | 96 | 1.029 | 0.885 | 31.7 |
| 5000 | 35.89 | 99 | 1.030 | 0.885 | 32.7 |

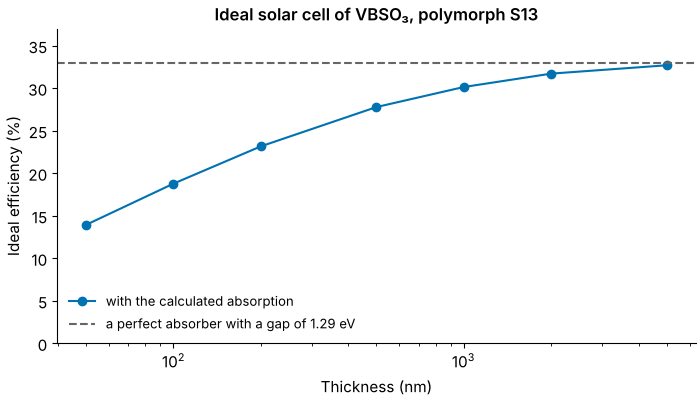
An ideal solar cell's efficiency against the film's thickness, with two passes of the light and a perfect absorber's dark current.

#### Error bars

Each value was found again from the coarser mesh's spectrum, and with the gap raised by its own error bar. Its error bar is the root of the sum of the two changes' squares. That covers the sampling of the Brillouin zone alone. The last column has each value with r²SCAN+rVV10+U's own gap, and so shows how much it hangs on the functional. Neither covers excitons, local fields or the lattice's motion.

|  | Finer mesh | Coarser mesh | Gap raised by its error bar | ± | With no shift |
| --- | --- | --- | --- | --- | --- |
| Mean electronic permittivity after the shift | 5.739 | 5.643 | 5.739 | 0.096 | 6.711 |
| Least principal permittivity | 4.401 | 4.389 | 4.401 | 0.012 | 4.873 |
| Greatest principal permittivity | 7.447 | 7.226 | 7.447 | 0.221 | 9.138 |
| Mean index at 1064 nm | 2.5003 | 2.4651 | 2.5003 | 0.0353 | – |
| Birefringence at 1064 nm without local fields | 0.7871 | 0.7214 | 0.7871 | 0.0658 | – |
| Energy at which absorption first reaches 1 per µm (eV) | 1.492 | 1.608 | 1.492 | 0.116 | 0.871 |
| Absorption 0.5 eV above the least direct gap (1/µm) | 3.73 | 2.47 | 3.73 | 1.26 | 2.17 |
| Absorption 1 eV above the least direct gap (1/µm) | 13.75 | 14.21 | 13.75 | 0.46 | 9.23 |
| Ideal solar efficiency of a 500 nm film (%) | 27.78 | 24.40 | 27.78 | 3.38 | 14.92 |
| Ideal solar efficiency of a 2 µm film (%) | 31.71 | 29.15 | 31.72 | 2.56 | 16.85 |
| Solar limit of a perfect absorber with the same gap (%) | 32.98 | 32.98 | 32.98 | 0.00 | 17.91 |
| Reflectance at 589 nm (%) | 22.84 | 22.86 | 22.84 | 0.03 | 24.76 |

The error bar of HSE06's gaps is the 0.0001 eV between its two meshes, and covers the mesh alone.

#### Limits

The shift rests on HSE06. Another hybrid can give another gap, which the error bars don't cover.

Local fields differ between the axes, so they can change the birefringence by far more than its error bar here. A self-consistent response to a field includes them, and this spectrum doesn't.

Gaussians at a few k-points give the absorption just above the edge as separate bumps, and what they spill under the least direct gap is cut from ε₂ but kept in ε₁. So the onset and any thin film's efficiency are rough.

Transitions within an open shell (d–d or f–f), which are weak but can set a crystal's colour, aren't described by independent electrons. Nor are the multiplets and the pull of a hole left in such a shell, so an edge that starts on one is rough.



Further known sources of error: the limited number of empty bands.

## Carrier masses of VBSO3 (S13)

The bands are VASP's, in r²SCAN, with a Hubbard U where the polymorph has one.

The values are those of state S13, which stands for the polymorph.

### The bands

The cell, in Å, is the one relaxed in r²SCAN+rVV10, with 48 atoms. Tensors below are in its Cartesian frame, directions in square brackets are the nearest short multiples of its vectors, within 8°, and k-points are fractions of its reciprocal vectors.

```
    5.9989    -0.0213    -0.0222
    2.3447     9.8405    -0.0221
    0.6182     3.1555    10.0257
```

The density was found in r²SCAN+U without spin–orbit coupling, in VASP, with plane waves to 500 eV on a 5×3×3 mesh. rVV10, which serves the forces, is left out. U − J is 1.9 eV on V d, as fixed by matching HSE06's moment in this compound. The moments were started opposed, as in the lowest of the calculated orders that fit this cell, and the cell ended with 8.0 μB. That state is kept at every temperature. That parts the two spins' edges by 252 meV for holes and 664 meV for electrons. Once heat disorders the moments both spins would count alike, which can double a band's effective density of states and add up to (k/e) ln 2 to the size of its Seebeck coefficient.

VASP printed these iterations, with the energy, its change and the residuals:

```
       N       E                     dE             d eps       ncg     rms          rms(c)
DAV:   1     0.637368426586E+04    0.63737E+04   -0.13885E+05 22160   0.163E+03
DAV:   2     0.831608896475E+03   -0.55421E+04   -0.52394E+04 27750   0.910E+02
DAV:   3    -0.435321513732E+03   -0.12669E+04   -0.11721E+04 35590   0.517E+02
DAV:   4    -0.664920242104E+03   -0.22960E+03   -0.22134E+03 35770   0.295E+02
DAV:   5    -0.694126425468E+03   -0.29206E+02   -0.28290E+02 36750   0.968E+01
DAV:   6    -0.698517756646E+03   -0.43913E+01   -0.42010E+01 36220   0.319E+01    0.724E+01
DAV:   7    -0.487561210154E+03    0.21096E+03   -0.11122E+02 35270   0.870E+01    0.337E+01
DAV:   8    -0.485437231542E+03    0.21240E+01   -0.60976E+01 36310   0.443E+01    0.339E+01
DAV:   9    -0.483789554239E+03    0.16477E+01   -0.11644E+01 35860   0.252E+01    0.251E+01
DAV:  10    -0.484480726909E+03   -0.69117E+00   -0.50395E+00 36300   0.159E+01    0.191E+01
DAV:  11    -0.485454006269E+03   -0.97328E+00   -0.30378E+00 36770   0.124E+01    0.137E+01
DAV:  12    -0.486253248873E+03   -0.79924E+00   -0.24996E+00 36940   0.126E+01    0.670E+00
DAV:  13    -0.486461244072E+03   -0.20800E+00   -0.55118E-01 37700   0.663E+00    0.327E+00
DAV:  14    -0.486629762722E+03   -0.16852E+00   -0.12272E-01 36980   0.342E+00    0.160E+00
DAV:  15    -0.486687454579E+03   -0.57692E-01   -0.93092E-02 36750   0.264E+00    0.860E-01
DAV:  16    -0.486696842896E+03   -0.93883E-02   -0.27118E-02 37160   0.100E+00    0.684E-01
DAV:  17    -0.486706608065E+03   -0.97652E-02   -0.16656E-02 36830   0.750E-01    0.559E-01
DAV:  18    -0.486716947705E+03   -0.10340E-01   -0.26052E-02 33500   0.743E-01    0.495E-01
DAV:  19    -0.486724261620E+03   -0.73139E-02   -0.16505E-02 28690   0.547E-01    0.463E-01
DAV:  20    -0.486736489909E+03   -0.12228E-01   -0.61332E-02 33990   0.101E+00    0.428E-01
DAV:  21    -0.486746048120E+03   -0.95582E-02   -0.45262E-02 36030   0.882E-01    0.397E-01
DAV:  22    -0.486753009854E+03   -0.69617E-02   -0.24106E-02 28910   0.655E-01    0.363E-01
DAV:  23    -0.486763094378E+03   -0.10085E-01   -0.12262E-01 35510   0.142E+00    0.373E-01
DAV:  24    -0.486764972377E+03   -0.18780E-02   -0.62522E-03 34950   0.408E-01    0.306E-01
DAV:  25    -0.486772667153E+03   -0.76948E-02   -0.84191E-02 35190   0.129E+00    0.280E-01
DAV:  26    -0.486777895179E+03   -0.52280E-02   -0.76348E-02 36440   0.117E+00    0.265E-01
DAV:  27    -0.486776866467E+03    0.10287E-02   -0.21821E-02 36160   0.810E-01    0.230E-01
DAV:  28    -0.486782422787E+03   -0.55563E-02   -0.13516E-01 35420   0.155E+00    0.222E-01
DAV:  29    -0.486785528389E+03   -0.31056E-02   -0.11522E-02 36740   0.491E-01    0.150E-01
DAV:  30    -0.486786497099E+03   -0.96871E-03   -0.42487E-03 21610   0.313E-01    0.125E-01
DAV:  31    -0.486787418749E+03   -0.92165E-03   -0.33799E-02 33800   0.802E-01    0.137E-01
DAV:  32    -0.486788574685E+03   -0.11559E-02   -0.45582E-03 28540   0.303E-01    0.986E-02
DAV:  33    -0.486788859722E+03   -0.28504E-03   -0.30884E-03 26030   0.243E-01    0.100E-01
DAV:  34    -0.486788765066E+03    0.94656E-04   -0.38868E-03 20050   0.374E-01    0.728E-02
DAV:  35    -0.486789171084E+03   -0.40602E-03   -0.50772E-03 18860   0.367E-01    0.569E-02
DAV:  36    -0.486789238121E+03   -0.67036E-04   -0.69070E-03 24230   0.358E-01    0.637E-02
DAV:  37    -0.486789364802E+03   -0.12668E-03   -0.26772E-03 20150   0.303E-01    0.356E-02
DAV:  38    -0.486789457351E+03   -0.92549E-04   -0.28825E-03 18810   0.294E-01    0.315E-02
DAV:  39    -0.486789563523E+03   -0.10617E-03   -0.42427E-04 17360   0.106E-01    0.147E-02
DAV:  40    -0.486789557960E+03    0.55622E-05   -0.78327E-04 14970   0.177E-01    0.251E-02
DAV:  41    -0.486789595026E+03   -0.37066E-04   -0.12981E-04 12120   0.971E-02    0.759E-03
DAV:  42    -0.486789587507E+03    0.75186E-05   -0.30053E-04 11900   0.131E-01    0.188E-02
DAV:  43    -0.486789603119E+03   -0.15611E-04   -0.78012E-05 12220   0.752E-02    0.154E-02
DAV:  44    -0.486789612510E+03   -0.93914E-05   -0.81244E-05 13590   0.590E-02
   1 F= -.48678961E+03 E0= -.48678961E+03  d E =-.189267E-21  mag=     8.0000
```

Transport needs the bands' slopes within a few kT of each edge, which a uniform mesh smooths over where a valley is narrow. So the levels were found on an 8×6×4 mesh, and its spacing was then halved, up to three times, wherever a band bends sharply near an edge. That gave 163 distinct k-points, 100 of them on the uniform mesh. 19 valence and 13 conduction levels come within 1.2 eV of the edges, and BoltzTraP2 fitted each by a Fourier series that reaches 104 Å in real space. The density, the levels and the fit took 5774 s on 60 CPUs (Intel Xeon).

These are the levels in eV that VASP returned at the 160 k-points that come nearest to either edge, with the nearest first. V1 is the highest valence level and C1 the lowest conduction level.

| k | V3 | V2 | V1 | C1 | C2 | C3 |
| --- | --- | --- | --- | --- | --- | --- |
| (0, 0.5, 0.5) | 4.1027 | 4.1219 | 4.3741 | 4.9511 | 5.1778 | 5.3646 |
| (0, 0.5, 0) | 4.0948 | 4.1185 | 4.1400 | 4.9478 | 5.1848 | 5.3685 |
| (0, 0.333, 0) | 4.0954 | 4.0999 | 4.1843 | 4.9484 | 5.1859 | 5.3664 |
| (0, 0.333, −0.25) | 4.0916 | 4.1151 | 4.1650 | 4.9489 | 5.1797 | 5.3693 |
| (0, 0.167, −0.25) | 4.0988 | 4.0998 | 4.1764 | 4.9492 | 5.1786 | 5.3721 |
| (0, 0.5, 0.25) | 4.0994 | 4.1106 | 4.2421 | 4.9498 | 5.1826 | 5.3634 |
| (0, 0.167, 0) | 4.0916 | 4.1116 | 4.2618 | 4.9502 | 5.1877 | 5.3623 |
| (0, 0, 0.5) | 4.1072 | 4.1116 | 4.1836 | 4.9504 | 5.1734 | 5.3747 |
| (0, 0, 0.25) | 4.1064 | 4.1122 | 4.2392 | 4.9508 | 5.1799 | 5.3694 |
| (0, 0.5, 0.375) | 4.1055 | 4.1117 | 4.3330 | 4.9508 | 5.1796 | 5.3634 |
| (0, 0.167, 0.5) | 4.1055 | 4.1130 | 4.2173 | 4.9509 | 5.1746 | 5.3717 |
| (0, 0.333, 0.25) | 4.0947 | 4.1165 | 4.3279 | 4.9509 | 5.1838 | 5.3613 |
| (0, 0.417, 0.375) | 4.1007 | 4.1201 | 4.3610 | 4.9511 | 5.1796 | 5.3636 |
| (0, 0.417, 0.5) | 4.1044 | 4.1173 | 4.3578 | 4.9512 | 5.1776 | 5.3651 |
| (0, 0, 0) | 4.1017 | 4.1184 | 4.3057 | 4.9513 | 5.1885 | 5.3603 |
| (0, 0.333, 0.5) | 4.1082 | 4.1093 | 4.3151 | 4.9514 | 5.1769 | 5.3665 |
| (0.062, −0.417, 0.5) | 4.1022 | 4.1110 | 4.3701 | 4.9554 | 5.1766 | 5.3680 |
| (0, 0.167, 0.25) | 4.1013 | 4.1198 | 4.3213 | 4.9519 | 5.1822 | 5.3645 |
| (0.062, −0.417, 0.375) | 4.0939 | 4.1095 | 4.3113 | 4.9545 | 5.1785 | 5.3678 |
| (0.062, 0.5, 0.375) | 4.1020 | 4.1051 | 4.3484 | 4.9549 | 5.1788 | 5.3671 |
| (0.062, −0.333, 0.5) | 4.1024 | 4.1069 | 4.3433 | 4.9555 | 5.1763 | 5.3691 |
| (0.062, 0.5, 0.5) | 4.0998 | 4.1116 | 4.3647 | 4.9556 | 5.1766 | 5.3678 |
| (0.062, −0.417, −0.375) | 4.0993 | 4.1097 | 4.3475 | 4.9557 | 5.1783 | 5.3654 |
| (0.062, −0.333, −0.375) | 4.0987 | 4.1130 | 4.3648 | 4.9560 | 5.1781 | 5.3663 |
| (0.125, −0.417, 0.5) | 4.0861 | 4.0935 | 4.3641 | 4.9677 | 5.1732 | 5.3766 |
| (0.125, 0, 0.25) | 4.0680 | 4.0834 | 4.1840 | 4.9609 | 5.1769 | 5.3851 |
| (0.125, −0.167, 0.25) | 4.0506 | 4.0912 | 4.1562 | 4.9609 | 5.1768 | 5.3860 |
| (0.125, −0.25, −0.375) | 4.0832 | 4.0931 | 4.3592 | 4.9687 | 5.1743 | 5.3752 |
| (0.125, −0.333, 0.5) | 4.0792 | 4.0981 | 4.3586 | 4.9675 | 5.1732 | 5.3776 |
| (0.125, −0.333, 0) | 4.0595 | 4.0794 | 4.1626 | 4.9636 | 5.1817 | 5.3792 |
| (0.125, −0.167, 0) | 4.0604 | 4.0625 | 4.2128 | 4.9637 | 5.1831 | 5.3774 |
| (0.125, −0.333, 0.25) | 4.0518 | 4.1167 | 4.1833 | 4.9639 | 5.1783 | 5.3790 |
| (0.125, 0.167, 0.25) | 4.0836 | 4.0904 | 4.2514 | 4.9641 | 5.1781 | 5.3792 |
| (0.125, 0.167, 0.5) | 4.0652 | 4.0925 | 4.1721 | 4.9648 | 5.1703 | 5.3852 |
| (0.188, −0.333, 0.5) | 4.0433 | 4.0824 | 4.3570 | 4.9854 | 5.1678 | 5.3902 |
| (0.125, 0, 0.5) | 4.0639 | 4.1015 | 4.1813 | 4.9652 | 5.1706 | 5.3867 |
| (0.125, −0.333, 0.375) | 4.0581 | 4.1076 | 4.2853 | 4.9658 | 5.1753 | 5.3779 |
| (0.125, 0.5, 0) | 4.0672 | 4.1145 | 4.1315 | 4.9660 | 5.1815 | 5.3767 |
| (0.125, 0, 0) | 4.0766 | 4.0767 | 4.2733 | 4.9664 | 5.1841 | 5.3728 |
| (0.125, 0.333, 0.5) | 4.0661 | 4.0917 | 4.2373 | 4.9666 | 5.1718 | 5.3797 |
| (0.125, 0.5, 0.25) | 4.0710 | 4.1005 | 4.2817 | 4.9667 | 5.1798 | 5.3719 |
| (0.125, −0.167, 0.5) | 4.0624 | 4.1065 | 4.2692 | 4.9667 | 5.1723 | 5.3822 |
| (0.125, −0.417, 0.375) | 4.0702 | 4.1002 | 4.3294 | 4.9667 | 5.1755 | 5.3761 |
| (0.125, 0.333, 0.25) | 4.0858 | 4.0871 | 4.3144 | 4.9670 | 5.1794 | 5.3734 |
| (0.125, −0.25, 0.5) | 4.0679 | 4.1031 | 4.3226 | 4.9672 | 5.1729 | 5.3795 |
| (0.125, 0.5, −0.25) | 4.0630 | 4.0938 | 4.1921 | 4.9674 | 5.1765 | 5.3752 |
| (0.125, −0.333, −0.25) | 4.0756 | 4.0861 | 4.2825 | 4.9677 | 5.1785 | 5.3715 |
| (0.125, 0.5, 0.5) | 4.0813 | 4.0910 | 4.3379 | 4.9679 | 5.1731 | 5.3765 |
| (0.125, 0.333, −0.25) | 4.0595 | 4.0944 | 4.1449 | 4.9681 | 5.1743 | 5.3795 |
| (0.125, −0.333, −0.375) | 4.0864 | 4.0913 | 4.3530 | 4.9683 | 5.1747 | 5.3735 |
| (0.125, 0.333, 0) | 4.0787 | 4.0955 | 4.2034 | 4.9686 | 5.1828 | 5.3715 |
| (0.125, 0.167, 0) | 4.0850 | 4.0866 | 4.2806 | 4.9690 | 5.1839 | 5.3695 |
| (0.125, −0.167, −0.25) | 4.0794 | 4.0845 | 4.3356 | 4.9692 | 5.1780 | 5.3723 |
| (0.125, 0.167, −0.25) | 4.0659 | 4.0888 | 4.1889 | 4.9697 | 5.1744 | 5.3798 |
| (0.125, 0, −0.25) | 4.0724 | 4.0898 | 4.2877 | 4.9706 | 5.1760 | 5.3762 |
| (0.188, −0.25, −0.375) | 4.0433 | 4.0786 | 4.3497 | 4.9863 | 5.1690 | 5.3870 |
| (0.188, −0.167, −0.375) | 4.0333 | 4.0806 | 4.3456 | 4.9864 | 5.1687 | 5.3895 |
| (0.25, −0.25, 0.5) | 4.0097 | 4.0650 | 4.3450 | 5.0056 | 5.1606 | 5.4066 |
| (0.188, −0.25, 0.5) | 4.0291 | 4.0868 | 4.3413 | 4.9848 | 5.1679 | 5.3921 |
| (0.188, −0.417, 0.5) | 4.0438 | 4.0784 | 4.3399 | 4.9856 | 5.1677 | 5.3890 |
| (0.25, −0.167, −0.375) | 4.0056 | 4.0608 | 4.3395 | 5.0066 | 5.1619 | 5.4040 |
| (0.188, −0.25, 0.375) | 4.0063 | 4.0960 | 4.2576 | 4.9824 | 5.1702 | 5.3918 |
| (0.188, −0.333, 0.375) | 4.0186 | 4.0906 | 4.3068 | 4.9840 | 5.1703 | 5.3884 |
| (0.188, −0.167, 0.5) | 4.0156 | 4.0901 | 4.2978 | 4.9840 | 5.1678 | 5.3949 |
| (0.25, −0.333, 0.5) | 4.0141 | 4.0614 | 4.3370 | 5.0062 | 5.1604 | 5.4045 |
| (0.188, −0.417, 0.375) | 4.0343 | 4.0836 | 4.3338 | 4.9849 | 5.1701 | 5.3875 |
| (0.188, −0.333, −0.375) | 4.0425 | 4.0771 | 4.3242 | 4.9862 | 5.1693 | 5.3854 |
| (0.312, −0.25, 0.5) | 3.9998 | 4.0429 | 4.3308 | 5.0266 | 5.1518 | 5.4211 |
| (0.312, −0.167, 0.5) | 3.9965 | 4.0448 | 4.3306 | 5.0257 | 5.1522 | 5.4237 |
| (0.25, −0.083, −0.375) | 4.0083 | 4.0616 | 4.3267 | 5.0062 | 5.1619 | 5.4071 |
| (0.25, 0, 0.25) | 3.9909 | 4.0582 | 4.1118 | 4.9954 | 5.1667 | 5.4124 |
| (0.312, −0.083, −0.375) | 3.9955 | 4.0415 | 4.3256 | 5.0265 | 5.1539 | 5.4218 |
| (0.25, 0.167, 0.25) | 4.0125 | 4.0582 | 4.1494 | 4.9973 | 5.1669 | 5.4071 |
| (0.25, 0.167, 0.5) | 4.0178 | 4.0568 | 4.1316 | 4.9984 | 5.1611 | 5.4130 |
| (0.375, −0.167, 0.5) | 3.9833 | 4.0285 | 4.3234 | 5.0444 | 5.1430 | 5.4369 |
| (0.25, −0.167, 0.25) | 3.9747 | 4.0798 | 4.1304 | 4.9991 | 5.1673 | 5.4080 |
| (0.25, −0.25, −0.375) | 4.0050 | 4.0591 | 4.3221 | 5.0067 | 5.1620 | 5.4013 |
| (0.25, 0.333, 0.5) | 4.0136 | 4.0573 | 4.1494 | 4.9998 | 5.1608 | 5.4066 |
| (0.25, −0.417, 0.375) | 4.0239 | 4.0616 | 4.3216 | 5.0060 | 5.1627 | 5.4007 |
| (0.25, −0.167, 0) | 3.9811 | 4.0394 | 4.1379 | 5.0010 | 5.1713 | 5.4057 |
| (0.25, 0, 0.5) | 4.0089 | 4.0668 | 4.2125 | 5.0011 | 5.1615 | 5.4148 |
| (0.25, −0.167, 0.5) | 4.0058 | 4.0676 | 4.3205 | 5.0045 | 5.1610 | 5.4093 |
| (0.25, −0.167, 0.375) | 3.9936 | 4.0740 | 4.2303 | 5.0016 | 5.1637 | 5.4075 |
| (0.25, 0, 0) | 4.0115 | 4.0392 | 4.1867 | 5.0024 | 5.1722 | 5.4034 |
| (0.25, 0.333, 0.25) | 4.0312 | 4.0605 | 4.2368 | 5.0029 | 5.1673 | 5.3993 |
| (0.25, −0.083, 0.5) | 4.0050 | 4.0685 | 4.2713 | 5.0029 | 5.1614 | 5.4125 |
| (0.25, −0.333, 0) | 3.9893 | 4.0601 | 4.1115 | 5.0031 | 5.1713 | 5.4026 |
| (0.25, −0.25, 0.375) | 4.0034 | 4.0717 | 4.2831 | 5.0038 | 5.1634 | 5.4026 |
| (0.25, 0.5, 0.5) | 4.0169 | 4.0571 | 4.2471 | 5.0041 | 5.1607 | 5.4026 |
| (0.25, −0.333, 0.375) | 4.0144 | 4.0671 | 4.3175 | 5.0055 | 5.1630 | 5.4005 |
| (0.25, 0.5, −0.25) | 4.0039 | 4.0574 | 4.1293 | 5.0044 | 5.1652 | 5.4012 |
| (0.438, −0.083, 0.5) | 3.9695 | 4.0206 | 4.3174 | 5.0571 | 5.1358 | 5.4490 |
| (0.25, −0.333, 0.25) | 4.0085 | 4.0767 | 4.2251 | 5.0045 | 5.1679 | 5.3955 |
| (0.25, 0.333, −0.25) | 4.0179 | 4.0602 | 4.1265 | 5.0052 | 5.1650 | 5.4048 |
| (0.375, −0.083, 0.5) | 3.9817 | 4.0288 | 4.3166 | 5.0432 | 5.1438 | 5.4393 |
| (0.25, −0.333, −0.25) | 3.9927 | 4.0521 | 4.2000 | 5.0053 | 5.1659 | 5.3987 |
| (0.25, −0.417, 0.5) | 4.0169 | 4.0584 | 4.3003 | 5.0057 | 5.1606 | 5.4029 |
| (0.25, 0.167, 0) | 4.0290 | 4.0494 | 4.2431 | 5.0062 | 5.1730 | 5.3962 |
| (0.25, −0.333, −0.375) | 4.0053 | 4.0574 | 4.2816 | 5.0062 | 5.1621 | 5.3995 |
| (0.25, 0.5, 0.25) | 4.0359 | 4.0623 | 4.2856 | 5.0065 | 5.1677 | 5.3928 |
| (0.25, −0.167, −0.25) | 3.9951 | 4.0523 | 4.2816 | 5.0066 | 5.1662 | 5.3991 |
| (0.25, 0.5, 0) | 4.0204 | 4.0831 | 4.1321 | 5.0067 | 5.1721 | 5.3959 |
| (0.5, 0, 0.5) | 3.9643 | 4.0183 | 4.3151 | 5.0619 | 5.1329 | 5.4537 |
| (0.312, −0.167, −0.375) | 3.9930 | 4.0404 | 4.3151 | 5.0268 | 5.1537 | 5.4186 |
| (0.25, 0.167, −0.25) | 4.0217 | 4.0502 | 4.2293 | 5.0071 | 5.1654 | 5.4050 |
| (0.25, 0, −0.25) | 4.0100 | 4.0525 | 4.3056 | 5.0077 | 5.1658 | 5.4017 |
| (0.25, 0.333, 0) | 4.0404 | 4.0582 | 4.2259 | 5.0084 | 5.1731 | 5.3917 |
| (0.312, −0.333, 0.375) | 4.0076 | 4.0425 | 4.3129 | 5.0268 | 5.1542 | 5.4140 |
| (0.375, −0.083, −0.375) | 3.9801 | 4.0261 | 4.3064 | 5.0442 | 5.1453 | 5.4341 |
| (0.438, 0, 0.5) | 3.9690 | 4.0205 | 4.3057 | 5.0559 | 5.1367 | 5.4503 |
| (0.375, −0.25, 0.375) | 3.9877 | 4.0266 | 4.3046 | 5.0450 | 5.1455 | 5.4277 |
| (0.312, −0.25, 0.375) | 3.9983 | 4.0454 | 4.3009 | 5.0259 | 5.1547 | 5.4147 |
| (0.312, −0.333, 0.5) | 4.0033 | 4.0403 | 4.3006 | 5.0263 | 5.1520 | 5.4185 |
| (0.5, 0.083, 0.5) | 3.9656 | 4.0180 | 4.2997 | 5.0611 | 5.1335 | 5.4529 |
| (0.438, 0, −0.375) | 3.9689 | 4.0178 | 4.2993 | 5.0568 | 5.1386 | 5.4441 |
| (0.312, −0.083, 0.5) | 3.9957 | 4.0454 | 4.2992 | 5.0240 | 5.1532 | 5.4266 |
| (0.375, −0.25, 0.5) | 3.9861 | 4.0273 | 4.2992 | 5.0442 | 5.1431 | 5.4338 |
| (0.438, −0.167, 0.375) | 3.9695 | 4.0176 | 4.2985 | 5.0575 | 5.1385 | 5.4393 |
| (0.312, −0.167, 0.375) | 3.9894 | 4.0468 | 4.2607 | 5.0235 | 5.1554 | 5.4182 |
| (0.438, −0.167, 0.5) | 3.9718 | 4.0202 | 4.2982 | 5.0568 | 5.1360 | 5.4465 |
| (0.5, 0.083, −0.375) | 3.9633 | 4.0150 | 4.2964 | 5.0619 | 5.1358 | 5.4457 |
| (0.312, −0.25, −0.375) | 3.9924 | 4.0385 | 4.2797 | 5.0264 | 5.1538 | 5.4158 |
| (0.375, 0.167, 0.25) | 3.9881 | 4.0249 | 4.0572 | 5.0326 | 5.1521 | 5.4337 |
| (0.375, 0.333, 0.5) | 4.0089 | 4.0188 | 4.0910 | 5.0329 | 5.1470 | 5.4316 |
| (0.375, 0, 0.25) | 3.9698 | 4.0190 | 4.0901 | 5.0348 | 5.1520 | 5.4364 |
| (0.375, 0.167, 0.5) | 3.9941 | 4.0262 | 4.1660 | 5.0355 | 5.1471 | 5.4396 |
| (0.375, −0.167, 0.375) | 3.9801 | 4.0262 | 4.2861 | 5.0434 | 5.1461 | 5.4292 |
| (0.375, 0.5, 0.5) | 3.9956 | 4.0226 | 4.1405 | 5.0365 | 5.1458 | 5.4270 |
| (0.375, 0.333, 0.25) | 3.9980 | 4.0313 | 4.1245 | 5.0367 | 5.1523 | 5.4258 |
| (0.375, 0, 0) | 3.9671 | 4.0143 | 4.0807 | 5.0379 | 5.1569 | 5.4348 |
| (0.375, −0.167, 0) | 3.9591 | 4.0200 | 4.0553 | 5.0383 | 5.1569 | 5.4328 |
| (0.375, 0.5, −0.25) | 3.9923 | 4.0301 | 4.0778 | 5.0386 | 5.1523 | 5.4262 |
| (0.375, −0.333, −0.25) | 3.9731 | 4.0140 | 4.1064 | 5.0391 | 5.1510 | 5.4256 |
| (0.375, 0, 0.5) | 3.9826 | 4.0285 | 4.2804 | 5.0410 | 5.1451 | 5.4415 |
| (0.375, 0.333, −0.25) | 3.9937 | 4.0236 | 4.1737 | 5.0410 | 5.1530 | 5.4298 |
| (0.375, 0.167, 0) | 3.9820 | 4.0198 | 4.1506 | 5.0412 | 5.1584 | 5.4276 |
| (0.375, −0.167, 0.25) | 3.9690 | 4.0239 | 4.1815 | 5.0412 | 5.1519 | 5.4266 |
| (0.375, −0.167, −0.25) | 3.9683 | 4.0160 | 4.1812 | 5.0417 | 5.1503 | 5.4289 |
| (0.375, −0.333, 0) | 3.9764 | 4.0408 | 4.0760 | 5.0419 | 5.1584 | 5.4249 |
| (0.375, −0.333, 0.5) | 3.9891 | 4.0255 | 4.2522 | 5.0424 | 5.1438 | 5.4303 |
| (0.375, 0.5, 0.25) | 4.0069 | 4.0258 | 4.2311 | 5.0432 | 5.1519 | 5.4202 |
| (0.375, 0.167, −0.25) | 3.9860 | 4.0203 | 4.2665 | 5.0438 | 5.1522 | 5.4298 |
| (0.375, −0.167, −0.375) | 3.9786 | 4.0245 | 4.2750 | 5.0438 | 5.1453 | 5.4315 |
| (0.375, 0, −0.25) | 3.9765 | 4.0201 | 4.2595 | 5.0440 | 5.1508 | 5.4296 |
| (0.375, 0.333, 0) | 3.9998 | 4.0202 | 4.2122 | 5.0449 | 5.1599 | 5.4174 |
| (0.375, 0.5, 0) | 4.0009 | 4.0276 | 4.1747 | 5.0452 | 5.1599 | 5.4168 |
| (0.375, −0.333, 0.25) | 3.9956 | 4.0249 | 4.2596 | 5.0455 | 5.1516 | 5.4176 |
| (0.438, −0.083, 0.375) | 3.9647 | 4.0158 | 4.2753 | 5.0559 | 5.1391 | 5.4409 |
| (0.5, 0.5, 0.5) | 3.9953 | 4.0097 | 4.0801 | 5.0494 | 5.1382 | 5.4368 |
| (0.438, −0.083, −0.375) | 3.9678 | 4.0163 | 4.2708 | 5.0561 | 5.1385 | 5.4429 |
| (0.5, 0, 0.375) | 3.9622 | 4.0132 | 4.2703 | 5.0606 | 5.1361 | 5.4463 |
| (0.5, 0.333, 0.25) | 3.9792 | 4.0145 | 4.0519 | 5.0517 | 5.1439 | 5.4369 |
| (0.5, 0.333, 0.5) | 3.9797 | 4.0148 | 4.1460 | 5.0525 | 5.1374 | 5.4415 |
| (0.5, 0.167, 0.25) | 3.9627 | 3.9970 | 4.0853 | 5.0526 | 5.1427 | 5.4434 |
| (0.5, 0, 0) | 3.9532 | 3.9932 | 4.0335 | 5.0532 | 5.1485 | 5.4481 |
| (0.5, 0.167, 0) | 3.9564 | 4.0077 | 4.0576 | 5.0553 | 5.1496 | 5.4429 |
| (0.5, 0.5, 0.25) | 3.9817 | 4.0212 | 4.1375 | 5.0556 | 5.1447 | 5.4350 |
| (0.5, 0, 0.25) | 3.9572 | 4.0019 | 4.1671 | 5.0574 | 5.1422 | 5.4440 |
| (0.5, 0.167, 0.5) | 3.9689 | 4.0174 | 4.2585 | 5.0588 | 5.1348 | 5.4503 |
| (0.5, 0.333, 0) | 3.9682 | 4.0144 | 4.1464 | 5.0597 | 5.1519 | 5.4321 |

BoltzTraP2 returned 4.3740 eV for the valence band's top and 4.9478 eV for the conduction band's bottom. Their difference is a gap of 0.574 eV, against 0.374 eV in the run that relaxed the cell, which had rVV10 and other settings, and no Hubbard term. The gap is left as it is, with no hybrid's correction.

A series can swing between its points, so 40 further k-points beside the edges were calculated and kept out of the fit:

| k | V1 calculated | V1 fitted | C1 calculated | C1 fitted |
| --- | --- | --- | --- | --- |
| (−0.009, 0.159, 0.007) | 4.2658 | 4.2656 | 4.9502 | 4.9502 |
| (−0.007, 0.185, −0.039) | 4.2320 | 4.2335 | 4.9495 | 4.9495 |
| (0.024, 0.12, −0.024) | 4.2780 | 4.2779 | 4.9518 | 4.9518 |
| (0.044, 0.205, −0.102) | 4.2076 | 4.2102 | 4.9531 | 4.9531 |
| (−0.009, 0.159, −0.243) | 4.1783 | 4.1783 | 4.9490 | 4.9489 |
| (−0.007, 0.185, −0.289) | 4.1704 | 4.1696 | 4.9491 | 4.9491 |
| (0.024, 0.12, −0.274) | 4.1876 | 4.1883 | 4.9513 | 4.9513 |
| (0.044, 0.205, −0.352) | 4.1711 | 4.1698 | 4.9528 | 4.9528 |
| (−0.009, 0.326, 0.007) | 4.1889 | 4.1895 | 4.9485 | 4.9484 |
| (−0.007, 0.352, −0.039) | 4.1648 | 4.1611 | 4.9480 | 4.9480 |
| (0.024, 0.286, −0.024) | 4.1980 | 4.1992 | 4.9501 | 4.9501 |
| (0.044, 0.371, −0.102) | 4.1476 | 4.1439 | 4.9513 | 4.9514 |
| (−0.009, 0.326, −0.243) | 4.1626 | 4.1624 | 4.9487 | 4.9487 |
| (−0.007, 0.352, −0.289) | 4.1891 | 4.1905 | 4.9494 | 4.9493 |
| (0.024, 0.286, −0.274) | 4.1634 | 4.1626 | 4.9504 | 4.9504 |
| (0.044, 0.371, −0.352) | 4.2186 | 4.2204 | 4.9530 | 4.9530 |
| (−0.009, 0.493, 0.007) | 4.1406 | 4.1402 | 4.9479 | 4.9479 |
| (−0.007, −0.481, −0.039) | 4.1464 | 4.1462 | 4.9479 | 4.9480 |
| (0.024, 0.453, −0.024) | 4.1419 | 4.1407 | 4.9487 | 4.9487 |
| (0.044, −0.462, −0.102) | 4.1673 | 4.1649 | 4.9507 | 4.9507 |
| (−0.009, 0.493, −0.493) | 4.3739 | 4.3739 | 4.9512 | 4.9512 |
| (−0.007, −0.481, 0.461) | 4.3642 | 4.3642 | 4.9512 | 4.9511 |
| (0.024, 0.453, 0.476) | 4.3681 | 4.3681 | 4.9518 | 4.9518 |
| (0.044, −0.462, 0.398) | 4.3428 | 4.3428 | 4.9528 | 4.9528 |
| (0.116, 0.493, −0.493) | 4.3365 | 4.3366 | 4.9658 | 4.9658 |
| (0.119, −0.481, 0.461) | 4.3574 | 4.3571 | 4.9661 | 4.9661 |
| (0.149, 0.453, 0.476) | 4.3077 | 4.3078 | 4.9737 | 4.9737 |
| (0.169, −0.462, 0.398) | 4.3438 | 4.3436 | 4.9795 | 4.9794 |
| (0.116, −0.341, −0.493) | 4.3614 | 4.3614 | 4.9655 | 4.9655 |
| (0.119, −0.315, 0.461) | 4.3322 | 4.3325 | 4.9654 | 4.9654 |
| (0.149, −0.38, 0.476) | 4.3606 | 4.3607 | 4.9738 | 4.9737 |
| (0.169, −0.295, 0.398) | 4.2971 | 4.2971 | 4.9779 | 4.9779 |
| (0.116, −0.174, −0.243) | 4.3347 | 4.3346 | 4.9669 | 4.9669 |
| (0.119, −0.148, −0.289) | 4.3395 | 4.3391 | 4.9680 | 4.9680 |
| (0.149, −0.214, −0.274) | 4.3324 | 4.3327 | 4.9751 | 4.9751 |
| (0.169, −0.129, −0.352) | 4.3348 | 4.3345 | 4.9812 | 4.9812 |
| (0.241, −0.341, −0.493) | 4.3376 | 4.3376 | 5.0032 | 5.0033 |
| (0.244, −0.315, 0.461) | 4.3431 | 4.3433 | 5.0036 | 5.0036 |
| (0.274, −0.38, 0.476) | 4.3117 | 4.3117 | 5.0139 | 5.0139 |
| (0.294, −0.295, 0.398) | 4.3206 | 4.3207 | 5.0205 | 5.0205 |

Over all the bands, weighted by how near each level is to its edge, the root mean square miss is 0.4 meV. The series doesn't overshoot the calculated edges.

### Valleys and band edges

A valley is a minimum of a band's distance from the gap. Minima with a barrier of under 15 meV between them count as one valley, which is placed at a point of symmetry if it holds one, and its depth is that of its lowest point. These lie within 0.3 eV of their edge. Copies are those that symmetry makes, less any that are joined in that way, and more copies or bands hold more carriers at the same energy. Each band here holds one electron to a cell, since the two spins are counted apart.

| Carriers | k | Depth (eV) | Copies | Bands |
| --- | --- | --- | --- | --- |
| holes | (0, 0.5, 0.5) | 0.000 | 1 | 1 |
| holes | (0, 0.5, 0.5) | 0.252 | 1 | 1 |
| holes | (0, 0.5, 0) | 0.254 | 1 | 1 |
| electrons | (0, 0.5, 0) | 0.000 | 1 | 1 |
| electrons | (0.5, 0, 0.5) | 0.185 | 1 | 1 |

The highest valence band is 0.34 eV wide among the calculated points, and the lowest conduction band 0.11 eV.

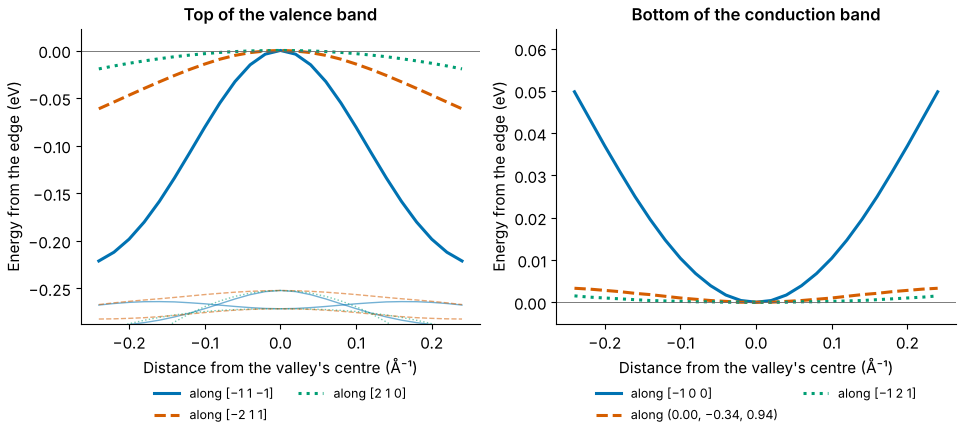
The interpolated bands of VBSO3 (S13) near each edge, in r²SCAN+U, along the three principal axes of that side's conductivity. Thick lines are the band at the edge, and thin ones any of the next three that come into view. The two panels have their own scales.

The band at the holes' edge, in eV from that edge, through k = (0, 0.5, 0.5):

| Distance (Å⁻¹) | Along [−1 1 −1] | Along [−2 1 1] | Along [2 1 0] |
| --- | --- | --- | --- |
| −0.24 | −0.2211 | −0.0612 | −0.0193 |
| −0.22 | −0.2119 | −0.0541 | −0.0162 |
| −0.20 | −0.1982 | −0.0469 | −0.0134 |
| −0.18 | −0.1802 | −0.0398 | −0.0109 |
| −0.16 | −0.1585 | −0.0329 | −0.0086 |
| −0.14 | −0.1339 | −0.0262 | −0.0065 |
| −0.12 | −0.1075 | −0.0199 | −0.0048 |
| −0.10 | −0.0806 | −0.0142 | −0.0033 |
| −0.08 | −0.0551 | −0.0091 | −0.0020 |
| −0.06 | −0.0326 | −0.0051 | −0.0011 |
| −0.04 | −0.0150 | −0.0022 | −0.0004 |
| −0.02 | −0.0038 | −0.0005 | −0.0001 |
| 0.00 | 0.0001 | 0.0001 | 0.0001 |
| 0.02 | −0.0038 | −0.0005 | −0.0001 |
| 0.04 | −0.0150 | −0.0022 | −0.0004 |
| 0.06 | −0.0326 | −0.0051 | −0.0011 |
| 0.08 | −0.0551 | −0.0091 | −0.0020 |
| 0.10 | −0.0806 | −0.0142 | −0.0033 |
| 0.12 | −0.1075 | −0.0199 | −0.0048 |
| 0.14 | −0.1339 | −0.0262 | −0.0065 |
| 0.16 | −0.1585 | −0.0329 | −0.0086 |
| 0.18 | −0.1802 | −0.0398 | −0.0109 |
| 0.20 | −0.1982 | −0.0469 | −0.0134 |
| 0.22 | −0.2119 | −0.0541 | −0.0162 |
| 0.24 | −0.2211 | −0.0612 | −0.0193 |

Its rise is its mean move away from the gap at ±0.04 Å⁻¹, and a parabola has m/mₑ = 3.81 eV Å² × k² over that rise. These masses are the fitted series' at this one point, and the next section's average over all the warm carriers.

| Along | Rise (meV) | Mass (mₑ) |
| --- | --- | --- |
| [−1 1 −1] | 15.10 | 0.40 |
| [−2 1 1] | 2.30 | 2.7 |
| [2 1 0] | 0.50 | 12 |

The band at the electrons' edge, in eV from that edge, through k = (0, 0.5, 0):

| Distance (Å⁻¹) | Along [−1 0 0] | Along (0.00, −0.34, 0.94) | Along [−1 2 1] |
| --- | --- | --- | --- |
| −0.24 | 0.0498 | 0.0033 | 0.0015 |
| −0.22 | 0.0434 | 0.0031 | 0.0012 |
| −0.20 | 0.0370 | 0.0028 | 0.0010 |
| −0.18 | 0.0309 | 0.0025 | 0.0008 |
| −0.16 | 0.0250 | 0.0021 | 0.0006 |
| −0.14 | 0.0196 | 0.0018 | 0.0004 |
| −0.12 | 0.0147 | 0.0014 | 0.0003 |
| −0.10 | 0.0104 | 0.0010 | 0.0002 |
| −0.08 | 0.0068 | 0.0007 | 0.0001 |
| −0.06 | 0.0039 | 0.0004 | 0.0001 |
| −0.04 | 0.0017 | 0.0002 | 0.0000 |
| −0.02 | 0.0004 | 0.0000 | 0.0000 |
| 0.00 | 0.0000 | 0.0000 | 0.0000 |
| 0.02 | 0.0004 | 0.0000 | 0.0000 |
| 0.04 | 0.0017 | 0.0002 | 0.0000 |
| 0.06 | 0.0039 | 0.0004 | 0.0001 |
| 0.08 | 0.0068 | 0.0007 | 0.0001 |
| 0.10 | 0.0104 | 0.0010 | 0.0002 |
| 0.12 | 0.0147 | 0.0014 | 0.0003 |
| 0.14 | 0.0196 | 0.0018 | 0.0004 |
| 0.16 | 0.0250 | 0.0021 | 0.0006 |
| 0.18 | 0.0309 | 0.0025 | 0.0008 |
| 0.20 | 0.0370 | 0.0028 | 0.0010 |
| 0.22 | 0.0434 | 0.0031 | 0.0012 |
| 0.24 | 0.0498 | 0.0033 | 0.0015 |

Its rises and masses are found in the same way.

| Along | Rise (meV) | Mass (mₑ) |
| --- | --- | --- |
| [−1 0 0] | 1.70 | 3.6 |
| (0.00, −0.34, 0.94) | 0.20 | flat |
| [−1 2 1] | 0.00 | flat |

### Effective masses

The mass that counts for conduction averages over every valley and band that the carriers occupy. With one time τ between collisions, σ = ne²τ/m, so the calculated σ/τ and n give the tensor 1/m without any knowledge of τ.

For holes at 300 K, BoltzTraP2 returned these densities and conductivities, with σ/τ in 10¹⁶ S/(m s):

| Fermi level into the band (eV) | Holes per cm³ | xx | xy | xz | yy | yz | zz |
| --- | --- | --- | --- | --- | --- | --- | --- |
| −0.220 | 1.07×10¹⁶ | 0.0080 | −0.0096 | 0.0131 | 0.0189 | −0.0214 | 0.0435 |
| −0.200 | 2.33×10¹⁶ | 0.0174 | −0.0209 | 0.0285 | 0.0410 | −0.0464 | 0.0943 |
| −0.180 | 5.04×10¹⁶ | 0.0378 | −0.0452 | 0.0617 | 0.0888 | −0.1005 | 0.2043 |
| −0.160 | 1.09×10¹⁷ | 0.0819 | −0.0979 | 0.1337 | 0.1924 | −0.2177 | 0.4426 |
| −0.140 | 2.37×10¹⁷ | 0.1773 | −0.2121 | 0.2895 | 0.4166 | −0.4715 | 0.9586 |
| −0.120 | 5.12×10¹⁷ | 0.3837 | −0.4590 | 0.6265 | 0.9013 | −1.0201 | 2.0740 |
| −0.100 | 1.11×10¹⁸ | 0.8285 | −0.9909 | 1.3531 | 1.9456 | −2.2026 | 4.4775 |
| −0.080 | 2.38×10¹⁸ | 1.7810 | −2.1295 | 2.9101 | 4.1806 | −4.7343 | 9.6218 |
| −0.060 | 5.08×10¹⁸ | 3.7934 | −4.5332 | 6.2045 | 8.8958 | −10.0815 | 20.4782 |
| −0.040 | 1.07×10¹⁹ | 7.9322 | −9.4681 | 12.9996 | 18.5646 | −21.0710 | 42.7537 |
| −0.020 | 2.17×10¹⁹ | 16.0314 | −19.0937 | 26.3713 | 37.3751 | −42.5485 | 86.1426 |
| 0.000 | 4.20×10¹⁹ | 30.6589 | −36.3763 | 50.7491 | 70.9789 | −81.2448 | 163.8150 |
| +0.020 | 7.60×10¹⁹ | 54.3724 | −64.1352 | 90.7961 | 124.4590 | −143.7300 | 287.8020 |

Between those rows, the 1.0×10¹⁷ holes per cm³ of a net doping of 10¹⁷ have this σ/τ, in the same unit:

```
    0.0750    -0.0897     0.1224
   -0.0897     0.1762    -0.1994
    0.1224    -0.1994     0.4054
```

Dividing by ne²/mₑ = 0.2820, also in that unit, gives 1/m in 1/mₑ:

```
    0.266    -0.318     0.434
   -0.318     0.625    -0.707
    0.434    -0.707     1.438
```

Its principal masses are 0.50 along [1 −1 1], 4.2 along [−2 1 1] and 13 along [2 1 0]. The conductivity mass of grains side by side is their harmonic mean, 1.29 mₑ. The Fermi level lies 0.162 eV from the edge, inside the gap, where one parabolic band of free electrons would hold 4.71×10¹⁶ per cm³. The density-of-states mass is therefore (1.00×10¹⁷/4.71×10¹⁶)^(2/3) = 1.65 mₑ.

With four different tenths of the k-points left out of the fit, though never the two at the edges, the conductivity mass is 1.289, 1.295, 1.294 and 1.294. Its largest change, 0.0064 mₑ, is taken as the error from the sampling.

For electrons at 300 K, BoltzTraP2 returned these densities and conductivities, with σ/τ in 10¹⁶ S/(m s):

| Fermi level into the band (eV) | Electrons per cm³ | xx | xy | xz | yy | yz | zz |
| --- | --- | --- | --- | --- | --- | --- | --- |
| −0.274 | 1.17×10¹⁶ | 0.0059 | 0.0000 | 0.0000 | 0.0000 | 0.0000 | 0.0001 |
| −0.254 | 2.53×10¹⁶ | 0.0127 | −0.0001 | 0.0000 | 0.0001 | 0.0000 | 0.0002 |
| −0.234 | 5.49×10¹⁶ | 0.0276 | −0.0002 | −0.0001 | 0.0002 | −0.0001 | 0.0004 |
| −0.214 | 1.19×10¹⁷ | 0.0598 | −0.0005 | −0.0002 | 0.0003 | −0.0002 | 0.0008 |
| −0.194 | 2.58×10¹⁷ | 0.1295 | −0.0011 | −0.0005 | 0.0008 | −0.0004 | 0.0017 |
| −0.174 | 5.58×10¹⁷ | 0.2806 | −0.0023 | −0.0010 | 0.0016 | −0.0008 | 0.0036 |
| −0.154 | 1.21×10¹⁸ | 0.6075 | −0.0050 | −0.0022 | 0.0036 | −0.0018 | 0.0078 |
| −0.134 | 2.62×10¹⁸ | 1.3139 | −0.0107 | −0.0047 | 0.0077 | −0.0038 | 0.0168 |
| −0.114 | 5.65×10¹⁸ | 2.8338 | −0.0231 | −0.0102 | 0.0166 | −0.0082 | 0.0361 |
| −0.094 | 1.21×10¹⁹ | 6.0766 | −0.0494 | −0.0218 | 0.0355 | −0.0176 | 0.0774 |
| −0.074 | 2.58×10¹⁹ | 12.8729 | −0.1040 | −0.0460 | 0.0752 | −0.0373 | 0.1638 |
| −0.054 | 5.39×10¹⁹ | 26.5970 | −0.2127 | −0.0943 | 0.1549 | −0.0775 | 0.3372 |

Between those rows, the 1.0×10¹⁷ electrons per cm³ of a net doping of 10¹⁷ have this σ/τ, in the same unit:

```
    0.050289    -0.000411    -0.000181
   -0.000411     0.000295    -0.000145
   -0.000181    -0.000145     0.000642
```

Dividing by ne²/mₑ = 0.2820, also in that unit, gives 1/m in 1/mₑ:

```
    0.17836    -0.00146    -0.00064
   -0.00146     0.00104    -0.00052
   -0.00064    -0.00052     0.00228
```

Its principal masses are 5.6 along [1 0 0], over 30 along (0.00, −0.34, 0.94) and over 30 along [−1 2 1]. The conductivity mass of grains side by side is their harmonic mean, 16.5 mₑ. The Fermi level lies 0.218 eV from the edge, inside the gap, where one parabolic band of free electrons would hold 5.41×10¹⁵ per cm³. The density-of-states mass is therefore (1.00×10¹⁷/5.41×10¹⁵)^(2/3) = 6.99 mₑ.

With four different tenths of the k-points left out of the fit, though never the two at the edges, the conductivity mass is 16.52, 16.53, 16.51 and 16.52. Its largest change, 0.020 mₑ, is taken as the error from the sampling. BoltzTraP2's four fits and sums, for both carriers, took 17 s on 4 CPUs (AMD EPYC).

Hotter carriers reach further from the edge, where a band is no longer a parabola and other valleys begin:

| Carriers | T (K) | Lightest | Middle | Heaviest | Conductivity mass | Density-of-states mass |
| --- | --- | --- | --- | --- | --- | --- |
| holes | 300 | 0.497 | 4.20 | 12.6 | 1.29 | 1.65 |
| holes | 600 | 0.704 | 7.24 | 14.5 | 1.84 | 1.83 |
| holes | 900 | 1.12 | 11.0 | 15.6 | 2.87 | 2.04 |
| electrons | 300 | 5.61 | over 30 | over 30 | 16.5 | 6.99 |
| electrons | 600 | 9.05 | over 30 | over 30 | 26.6 | 4.87 |
| electrons | 900 | 13.8 | over 30 | over 30 | over 30 | 3.98 |

### The undoped crystal

A band holds carriers as N = 2(m kT/2πħ²)^(3/2) levels at its edge would, with m the density-of-states mass above. Heat then excites nᵢ = √(N_c N_v) exp(−E_g/2kT) of each kind. The gap is 0.574 eV, as these bands have it, and is kept at its value for atoms at rest.

| T (K) | N_c (per cm³) | N_v (per cm³) | E_g/2kT | nᵢ (per cm³) | Fermi level above the valence top (eV) |
| --- | --- | --- | --- | --- | --- |
| 300 | 4.64×10²⁰ | 5.33×10¹⁹ | 11.10 | 2.38×10¹⁵ | 0.259 |
| 600 | 7.63×10²⁰ | 1.75×10²⁰ | 5.55 | 1.42×10¹⁸ | 0.249 |
| 900 | 1.03×10²¹ | 3.80×10²⁰ | 3.70 | 1.55×10¹⁹ | 0.248 |

### Limits

A mass's error bar is its largest change when a tenth of the k-points is left out of the fit. That covers the sampling alone, and not the functional or the model. Along [−2 1 1] and [2 1 0] the holes' mass is over 3, so their motion that way would be by hopping, and band transport's values along it aren't to be believed. Any open shell's filling is the one in which the run settled, and wasn't compared with others. No Boltzmann mobility is given. Moments that heat has disordered would scatter the carriers and change their bands, which this calculation leaves out. Whether the crystal can be doped is a question for its defects.

## Thermoelectric transport in VBSO3 (S13)

The bands are VASP's, in r²SCAN, with a Hubbard U where the polymorph has one.

The values are those of state S13, which stands for the polymorph. The bands, and any rates of scattering, are those of the calculation of the carriers.

### From the bands alone

The Seebeck coefficient S is the mean entropy that a carrier takes with it, over its charge. It depends on how the time between collisions changes with energy, and not on its size, so with few carriers, all of one kind, the bands nearly settle it. Rigid bands are filled to each doping. Two simple models show how much it hangs on the scattering: one time for all carriers, and a rate in proportion to the density of states, as sound waves give. σ/τ is the conductivity for each second of that one time. A mean S is tr(σS)/tr σ, in which each direction counts by its conductivity, so off-diagonal terms can put it outside the three entries shown. The second model's rate can turn the sign of S, which is that model's doing and no prediction. Where heat excites about as many carriers as the doping gives, electrons and holes cancel in S, which then hangs on the gap and on the ratio of their times.

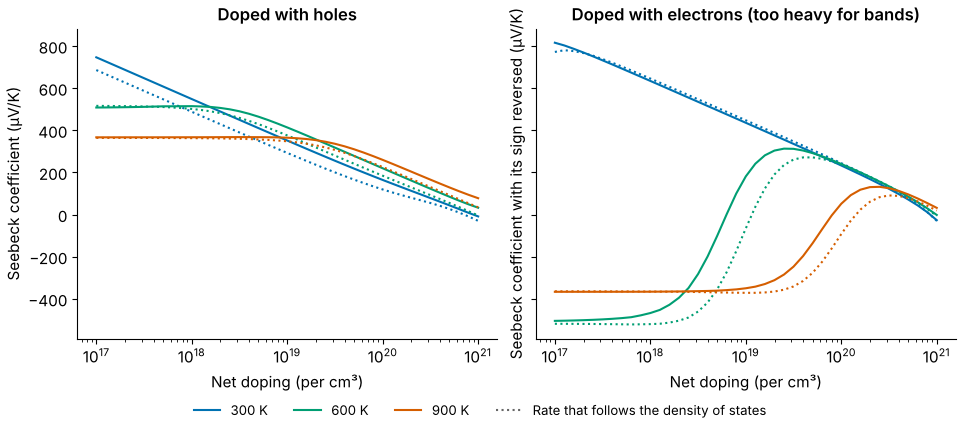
The Seebeck coefficient of VBSO3 (S13) from its bands alone, for grains side by side. Solid lines give every carrier the same time between collisions, and dotted ones a rate of scattering in proportion to the density of states. Where the carriers are too heavy for bands, the values are only formal.

With holes, BoltzTraP2's sums give the following, with S in μV/K:

| T (K) | Net doping per cm³ | Fermi level into the band (eV) | S xx | S yy | S zz | Mean S | Mean S in the second model | σ/τ (S/(m s)) |
| --- | --- | --- | --- | --- | --- | --- | --- | --- |
| 300 | 10¹⁷ | −0.162 | +756 | +733 | +734 | +747 | +686 | 2.19×10¹⁵ |
| 300 | 3×10¹⁷ | −0.134 | +663 | +639 | +639 | +652 | +592 | 6.56×10¹⁵ |
| 300 | 10¹⁸ | −0.103 | +560 | +535 | +535 | +548 | +488 | 2.19×10¹⁶ |
| 300 | 3×10¹⁸ | −0.074 | +466 | +441 | +441 | +454 | +394 | 6.54×10¹⁶ |
| 300 | 10¹⁹ | −0.042 | +363 | +338 | +338 | +351 | +293 | 2.17×10¹⁷ |
| 300 | 3×10¹⁹ | −0.010 | +272 | +246 | +246 | +260 | +204 | 6.39×10¹⁷ |
| 300 | 10²⁰ | +0.030 | +178 | +150 | +148 | +164 | +119 | 2.01×10¹⁸ |
| 300 | 3×10²⁰ | +0.083 | +105 | +67 | +63 | +82 | +58 | 5.14×10¹⁸ |
| 300 | 10²¹ | +0.190 | +117 | −17 | −34 | −9 | −30 | 8.43×10¹⁸ |
| 600 | 10¹⁷ | −0.247 | −50 | +566 | +562 | +508 | +516 | 2.40×10¹⁶ |
| 600 | 3×10¹⁷ | −0.243 | −12 | +561 | +556 | +511 | +513 | 2.55×10¹⁶ |
| 600 | 10¹⁸ | −0.231 | +121 | +541 | +536 | +515 | +502 | 3.17×10¹⁶ |
| 600 | 3×10¹⁸ | −0.201 | +362 | +491 | +487 | +493 | +462 | 5.50×10¹⁶ |
| 600 | 10¹⁹ | −0.146 | +464 | +401 | +396 | +414 | +376 | 1.55×10¹⁷ |
| 600 | 3×10¹⁹ | −0.088 | +402 | +308 | +303 | +322 | +284 | 4.50×10¹⁷ |
| 600 | 10²⁰ | −0.020 | +311 | +205 | +200 | +220 | +184 | 1.42×10¹⁸ |
| 600 | 3×10²⁰ | +0.053 | +241 | +112 | +104 | +127 | +96 | 3.66×10¹⁸ |
| 600 | 10²¹ | +0.162 | +199 | +20 | +2 | +33 | −4 | 6.98×10¹⁸ |
| 900 | 10¹⁷ | −0.247 | +116 | +407 | +398 | +367 | +364 | 1.62×10¹⁷ |
| 900 | 3×10¹⁷ | −0.247 | +119 | +406 | +397 | +367 | +364 | 1.63×10¹⁷ |
| 900 | 10¹⁸ | −0.245 | +127 | +404 | +395 | +367 | +363 | 1.66×10¹⁷ |
| 900 | 3×10¹⁸ | −0.240 | +154 | +399 | +390 | +368 | +360 | 1.76×10¹⁷ |
| 900 | 10¹⁹ | −0.223 | +233 | +381 | +372 | +365 | +348 | 2.15×10¹⁷ |
| 900 | 3×10¹⁹ | −0.180 | +360 | +335 | +327 | +339 | +310 | 3.58×10¹⁷ |
| 900 | 10²⁰ | −0.096 | +382 | +247 | +238 | +260 | +226 | 9.51×10¹⁷ |
| 900 | 3×10²⁰ | −0.002 | +314 | +157 | +146 | +170 | +135 | 2.47×10¹⁸ |
| 900 | 10²¹ | +0.122 | +229 | +64 | +45 | +78 | +34 | 5.43×10¹⁸ |

With four different tenths of the k-points left out of the fit, the mean S at 300 K and 10¹⁹ holes per cm³ is +350.6, +352.0, +351.3 and +351.4.

With electrons, which are too heavy for band transport, so that these are formal values, BoltzTraP2's sums give the following, with S in μV/K:

| T (K) | Net doping per cm³ | Fermi level into the band (eV) | S xx | S yy | S zz | Mean S | Mean S in the second model | σ/τ (S/(m s)) |
| --- | --- | --- | --- | --- | --- | --- | --- | --- |
| 300 | 10¹⁷ | −0.218 | −833 | −345 | −314 | −816 | −772 | 1.72×10¹⁴ |
| 300 | 3×10¹⁷ | −0.190 | −739 | −671 | −662 | −736 | −742 | 5.12×10¹⁴ |
| 300 | 10¹⁸ | −0.159 | −635 | −632 | −628 | −634 | −646 | 1.71×10¹⁵ |
| 300 | 3×10¹⁸ | −0.130 | −540 | −544 | −540 | −540 | −552 | 5.11×10¹⁵ |
| 300 | 10¹⁹ | −0.099 | −436 | −440 | −437 | −436 | −448 | 1.70×10¹⁶ |
| 300 | 3×10¹⁹ | −0.070 | −340 | −346 | −342 | −340 | −352 | 5.07×10¹⁶ |
| 300 | 10²⁰ | −0.036 | −233 | −241 | −237 | −233 | −244 | 1.65×10¹⁷ |
| 300 | 3×10²⁰ | 0.000 | −128 | −144 | −139 | −128 | −137 | 4.51×10¹⁷ |
| 300 | 10²¹ | +0.070 | +28 | −22 | −38 | +27 | +30 | 7.97×10¹⁷ |
| 600 | 10¹⁷ | −0.323 | −86 | +572 | +567 | +505 | +519 | 2.25×10¹⁶ |
| 600 | 3×10¹⁷ | −0.320 | −125 | +578 | +573 | +498 | +520 | 2.13×10¹⁶ |
| 600 | 10¹⁸ | −0.307 | −237 | +596 | +591 | +467 | +520 | 1.76×10¹⁶ |
| 600 | 3×10¹⁸ | −0.277 | −399 | +629 | +625 | +298 | +467 | 1.25×10¹⁶ |
| 600 | 10¹⁹ | −0.223 | −426 | +579 | +575 | −181 | +66 | 1.38×10¹⁶ |
| 600 | 3×10¹⁹ | −0.166 | −348 | +184 | +180 | −313 | −256 | 3.25×10¹⁶ |
| 600 | 10²⁰ | −0.101 | −243 | −178 | −195 | −240 | −237 | 1.01×10¹⁷ |
| 600 | 3×10²⁰ | −0.035 | −139 | −169 | −194 | −139 | −140 | 2.70×10¹⁷ |
| 600 | 10²¹ | +0.065 | +5 | −70 | −118 | +2 | +7 | 5.02×10¹⁷ |
| 900 | 10¹⁷ | −0.326 | +114 | +407 | +398 | +367 | +364 | 1.61×10¹⁷ |
| 900 | 3×10¹⁷ | −0.325 | +111 | +408 | +399 | +367 | +365 | 1.60×10¹⁷ |
| 900 | 10¹⁸ | −0.323 | +103 | +409 | +400 | +366 | +366 | 1.57×10¹⁷ |
| 900 | 3×10¹⁸ | −0.318 | +76 | +414 | +405 | +364 | +368 | 1.49×10¹⁷ |
| 900 | 10¹⁹ | −0.301 | −11 | +431 | +421 | +350 | +372 | 1.25×10¹⁷ |
| 900 | 3×10¹⁹ | −0.258 | −171 | +463 | +452 | +257 | +345 | 8.91×10¹⁶ |
| 900 | 10²⁰ | −0.175 | −227 | +427 | +400 | −51 | +93 | 9.07×10¹⁶ |
| 900 | 3×10²⁰ | −0.082 | −150 | +124 | +73 | −127 | −90 | 1.87×10¹⁷ |
| 900 | 10²¹ | +0.049 | −24 | −158 | −170 | −32 | −19 | 3.70×10¹⁷ |

With four different tenths of the k-points left out of the fit, the mean S at 300 K and 10¹⁹ electrons per cm³ is −435.7, −435.9, −435.8 and −435.9.

### Limits

The error bar on a Seebeck coefficient from the bands alone is its largest change when a tenth of the k-points is left out of the fit. That covers the sampling alone, and not the functional or the model. Along [−2 1 1] and [2 1 0] the holes' mass is over 3, so their motion that way would be by hopping, and band transport's values along it aren't to be believed. U − J is 1.9 eV on V d, as fixed by matching HSE06's moment in this compound. The moments were started opposed, as in the lowest of the calculated orders that fit this cell, and the cell ended with 8.0 μB. That state is kept at every temperature. That parts the two spins' edges by 252 meV for holes and 664 meV for electrons. Once heat disorders the moments both spins would count alike, which can double a band's effective density of states and add up to (k/e) ln 2 to the size of its Seebeck coefficient. Any open shell's filling is the one in which the run settled, and wasn't compared with others. No power factor is given. Moments that heat has disordered would scatter the carriers and change their bands, which this calculation leaves out. The electrons are so heavy that they may hop, and the Seebeck coefficient of a band then doesn't apply. The bands are taken as rigid, and as they are at 0 K. Whether the crystal can be doped so far, or survives these temperatures, isn't decided here.
